# Simulated properties of Ca5Mg4H14S2, polymorph S152

The nominal charges in Ca5Mg4H14S2 are Ca +2, Mg +2, H -1 and S -2. A structure search gave the polymorphs and their orderings their names. “The learned potential” is the interatomic potential of that search. Our DFT code, like VASP, is a plane-wave DFT code. These logs supplement a report on the compound, whose other calculations supply the inputs that aren't derived here.

S152, an ordered state, as relaxed in r²SCAN+rVV10 with no U, in fractional coordinates:
P1; a 3.721, b 7.403, c 24.974, α 85.5, β 89.5, γ 90.0
Ca 0.129 0.446 0.908
Ca 0.615 0.882 0.150
Ca 0.165 0.592 0.389
Ca 0.147 0.535 0.600
Ca 0.122 0.669 0.034
Ca 0.129 0.958 0.908
Ca 0.615 0.394 0.150
Ca 0.165 0.093 0.387
Ca 0.147 0.034 0.600
Ca 0.622 0.171 0.025
Mg 0.634 0.224 0.826
Mg 0.110 0.615 0.233
Mg 0.652 0.306 0.517
Mg 0.642 0.262 0.682
Mg 0.634 0.724 0.828
Mg 0.110 0.116 0.231
Mg 0.652 0.807 0.517
Mg 0.642 0.762 0.683
H 0.116 0.641 0.138
H 0.104 0.595 0.305
H 0.151 0.301 0.536
H 0.143 0.268 0.661
H 0.629 0.200 0.917
H 0.620 0.482 0.063
H 0.111 0.868 0.211
H 0.650 0.551 0.536
H 0.643 0.518 0.662
H 0.133 0.219 0.846
H 0.611 0.621 0.211
H 0.647 0.285 0.599
H 0.638 0.243 0.754
H 0.124 0.358 0.994
H 0.633 0.466 0.845
H 0.100 0.096 0.303
H 0.151 0.801 0.536
H 0.143 0.768 0.662
H 0.124 0.001 0.994
H 0.111 0.374 0.211
H 0.651 0.051 0.537
H 0.643 0.018 0.661
H 0.133 0.719 0.845
H 0.611 0.121 0.212
H 0.647 0.784 0.599
H 0.638 0.743 0.755
H 0.620 0.840 0.063
H 0.633 0.972 0.846
S 0.662 0.333 0.418
S 0.117 0.147 0.115
S 0.627 0.693 0.942
S 0.662 0.835 0.418
Ca has 5 to 12 H/S at 2.10–2.96 Å (uncounted ones from 2.46); Mg has 5 or 6 H/S at 1.79–2.89 Å (uncounted ones from 2.05).
By those neighbours, the Ca polyhedra share corners, edges and faces with one another and form sheets; the Mg polyhedra share corners with one another and form sheets. All the bonds between cations and anions together form isolated groups and a three-dimensional network.

A calculation below may use another cell or other axes, or relax the structure again.

## Charges and bonding of Ca5Mg4H14S2 in polymorph S152

It is one ordered structure, in space group P1.

Bader's analysis divides space at the surfaces across which the electron density has no gradient, so that each nucleus has a basin. The basins were found in the density of all electrons, rebuilt from the projector-augmented waves, with the weights of Yu and Trinkle in critic2. The smooth valence density was then added up in them, since a grid can't resolve the cusps at the nuclei.

The cell has 50 atoms, and these vectors in Å, which fix the axes x, y and z and all fractional coordinates: a₁ = (3.7211, 0.0002, 0.0005); a₂ = (0.0010, 7.4032, 0.0008); a₃ = (0.2247, 1.9767, 24.8949). The density is that of r²SCAN+rVV10 in VASP at 600 eV, on a 5×3×1 mesh of k-points, and is tabulated on a grid of 64×128×432 points.

```
       N       E                     dE             d eps       ncg     rms          rms(c)
DAV:   1    -0.312895982636E+03   -0.31290E+03   -0.57887E+00  2848   0.916E+00    0.216E+00
DAV:   2    -0.312913004718E+03   -0.17022E-01   -0.84547E-01  3304   0.366E+00    0.224E+00
DAV:   3    -0.312901934737E+03    0.11070E-01   -0.49376E-02  3640   0.942E-01    0.233E+00
DAV:   4    -0.312884381700E+03    0.17553E-01   -0.66324E-03  3616   0.390E-01    0.112E+00
DAV:   5    -0.312868588744E+03    0.15793E-01   -0.27233E-02  3456   0.788E-01    0.810E-01
DAV:   6    -0.312871670544E+03   -0.30818E-02   -0.30883E-02  3272   0.422E-01    0.376E-01
DAV:   7    -0.312872089739E+03   -0.41920E-03   -0.14032E-03  3024   0.108E-01    0.538E-01
DAV:   8    -0.312872012410E+03    0.77329E-04   -0.53380E-05  2624   0.355E-02    0.592E-01
DAV:   9    -0.312871348375E+03    0.66403E-03   -0.11383E-03  2840   0.108E-01    0.808E-01
DAV:  10    -0.312871369645E+03   -0.21270E-04   -0.56038E-04  3200   0.625E-02    0.488E-01
DAV:  11    -0.312871368846E+03    0.79942E-06   -0.35045E-05  2504   0.230E-02
   1 F= -.31287137E+03 E0= -.31287137E+03  d E =-.464397E-25
```

This is critic2's table, with the atoms in order of atomic number. Volumes are in bohr³, each of 0.14818 Å³. The last column has the valence electrons in each basin, and the columns cp, ncp and mult, which label the sites, aren't used. Nor are Pop and Lap, the sums of the whole density and its Laplacian, which the cusps spoil.

```
* Integrated atomic properties
# Integrable properties 1 to 4
# Id   cp   ncp   Name  Z   mult     Volume            Pop             Lap          electrons
  1    1    1      H    1   --   8.39192893E+01  1.75476519E+00 -7.83859889E-02  1.75288420E+00
  2    2    2      H    1   --   1.40925724E+02  1.78118257E+00 -2.89442467E-01  1.77071951E+00
  3    3    3      H    1   --   8.02782644E+01  1.81078590E+00  6.95819721E-02  1.79748416E+00
  4    4    4      H    1   --   8.58567985E+01  1.80814056E+00  1.70105154E-02  1.79482975E+00
  5    5    5      H    1   --   8.36160904E+01  1.75841529E+00  3.31672371E-02  1.75590155E+00
  6    6    6      H    1   --   7.98931020E+01  1.73682638E+00  1.04265115E-02  1.73686943E+00
  7    7    7      H    1   --   8.49917655E+01  1.80979614E+00 -5.90678149E-02  1.79600914E+00
  8    8    8      H    1   --   7.96319366E+01  1.81030878E+00  5.37725565E-02  1.79677692E+00
  9    9    9      H    1   --   8.53468823E+01  1.80768730E+00  8.15370911E-03  1.79412674E+00
  10   10   10     H    1   --   8.53996256E+01  1.81221309E+00  9.11529582E-02  1.79872427E+00
  11   11   11     H    1   --   8.50545925E+01  1.81313170E+00 -3.77698666E-02  1.80006919E+00
  12   12   12     H    1   --   6.38751581E+01  1.76032654E+00 -2.13343461E-01  1.75206034E+00
  13   13   13     H    1   --   1.37742250E+02  1.81033355E+00 -7.58490592E-02  1.79040530E+00
  14   14   14     H    1   --   8.03065017E+01  1.73622152E+00  1.85553792E-01  1.73616460E+00
  15   15   15     H    1   --   8.55412759E+01  1.80892415E+00  2.72900165E-02  1.79472722E+00
  16   16   16     H    1   --   1.40535325E+02  1.78145982E+00 -2.14004876E-01  1.77135159E+00
  17   17   17     H    1   --   8.01590383E+01  1.81088018E+00  9.63324735E-02  1.79758582E+00
  18   18   18     H    1   --   8.61428705E+01  1.80823845E+00  7.60584108E-02  1.79498524E+00
  19   19   19     H    1   --   8.05468788E+01  1.73758719E+00  1.37105963E-01  1.73752920E+00
  20   20   20     H    1   --   8.48921658E+01  1.80980514E+00  5.40269019E-02  1.79603104E+00
  21   21   21     H    1   --   7.95444319E+01  1.81006123E+00  6.07455939E-02  1.79644407E+00
  22   22   22     H    1   --   8.51456352E+01  1.80762947E+00 -1.11530850E-02  1.79405594E+00
  23   23   23     H    1   --   8.68803365E+01  1.80627151E+00  1.87158668E-02  1.79202283E+00
  24   24   24     H    1   --   8.61109795E+01  1.80689931E+00  2.25628047E-01  1.79311150E+00
  25   25   25     H    1   --   6.39602184E+01  1.75843315E+00 -3.30787611E-01  1.75048654E+00
  26   26   26     H    1   --   1.37600977E+02  1.81017799E+00 -3.98855218E-02  1.79082163E+00
  27   27   27     H    1   --   8.01066807E+01  1.73808009E+00  4.97994304E-03  1.73812642E+00
  28   28   28     H    1   --   8.53795673E+01  1.80881701E+00  6.84277373E-02  1.79459623E+00
  29   29   29     Mg   12  --   4.21258175E+01  1.02654000E+01 -1.81957635E-01  3.88522906E-01
  30   30   30     Mg   12  --   4.29544668E+01  1.03693647E+01  1.12244882E-01  3.91113005E-01
  31   31   31     Mg   12  --   3.96634442E+01  1.03808597E+01 -6.59796627E-02  3.81343755E-01
  32   32   32     Mg   12  --   4.18205190E+01  1.02635037E+01  7.20981989E-02  3.85536424E-01
  33   33   33     Mg   12  --   4.17229672E+01  1.02089142E+01 -4.56987717E-02  3.83494327E-01
  34   34   34     Mg   12  --   4.24256374E+01  1.05105777E+01 -8.02730615E-02  3.86599680E-01
  35   35   35     Mg   12  --   3.96598055E+01  1.03553443E+01 -5.89986372E-02  3.81472331E-01
  36   36   36     Mg   12  --   4.22729390E+01  1.03608357E+01  1.46134928E-01  3.85209311E-01
  37   37   37     S    16  --   2.40112303E+02  1.72988116E+01  1.33351766E-01  7.51559125E+00
  38   38   38     S    16  --   1.91651738E+02  1.72359611E+01  7.20754821E-02  7.46826762E+00
  39   39   39     S    16  --   1.91899450E+02  1.74941513E+01  4.60943400E-02  7.47087635E+00
  40   40   40     S    16  --   2.40279016E+02  1.74031680E+01  7.47099270E-02  7.51560516E+00
  41   41   41     Ca   20  --   8.82001979E+01  1.88983427E+01 -2.42436148E-01  8.53779069E+00
  42   42   42     Ca   20  --   8.81190836E+01  1.83397935E+01 -1.28923320E-01  8.53538255E+00
  43   43   43     Ca   20  --   9.75267819E+01  1.82367464E+01  1.81497335E-01  8.50157583E+00
  44   44   44     Ca   20  --   8.81471835E+01  1.80662790E+01 -1.99432240E-02  8.50737490E+00
  45   45   45     Ca   20  --   9.38188874E+01  1.79791345E+01  1.67805766E-02  8.48336958E+00
  46   46   46     Ca   20  --   8.80797229E+01  1.83550222E+01 -7.55474283E-02  8.53688748E+00
  47   47   47     Ca   20  --   8.82320035E+01  1.80872946E+01 -8.35468291E-02  8.53627372E+00
  48   48   48     Ca   20  --   9.80484588E+01  1.83259549E+01  1.17265275E-01  8.50037306E+00
  49   49   49     Ca   20  --   8.81457711E+01  1.81883636E+01  3.25685122E-02  8.50745174E+00
  50   50   50     Ca   20  --   9.36909521E+01  1.86186220E+01  9.00430392E-02  8.48498769E+00
------------------------------------------------------------------------------------------------
  Sum                            4.62798151E+03  3.85355845E+02 -5.58685043E-12  1.68000000E+02
```

critic2 took 9.3 s, reading the grids included, with 16 threads (Intel(R) Xeon(R) Processor).

The basins hold 168.000 of the cell's 168 valence electrons, and fill 685.80 of its 685.80 Å³. An atom's charge is the valence count that the calculation gives it, less the electrons N in its basin. Its radius is that of a sphere of the basin's volume.

| Site | Atoms | Fractional position | Valence | N | Charge (e) | Volume (Å³) | Radius (Å) |
| --- | --- | --- | --- | --- | --- | --- | --- |
| Ca1 | 1 | 0.129 0.446 0.908 | 10 | 8.538 | +1.462 | 13.07 | 1.46 |
| Ca2 | 1 | 0.615 0.882 0.150 | 10 | 8.535 | +1.465 | 13.06 | 1.46 |
| Ca3 | 1 | 0.165 0.592 0.389 | 10 | 8.502 | +1.498 | 14.45 | 1.51 |
| Ca4 | 1 | 0.147 0.535 0.600 | 10 | 8.507 | +1.493 | 13.06 | 1.46 |
| Ca5 | 1 | 0.122 0.669 0.034 | 10 | 8.483 | +1.517 | 13.90 | 1.49 |
| Ca6 | 1 | 0.129 0.958 0.908 | 10 | 8.537 | +1.463 | 13.05 | 1.46 |
| Ca7 | 1 | 0.615 0.394 0.150 | 10 | 8.536 | +1.464 | 13.07 | 1.46 |
| Ca8 | 1 | 0.165 0.093 0.387 | 10 | 8.500 | +1.500 | 14.53 | 1.51 |
| Ca9 | 1 | 0.147 0.034 0.600 | 10 | 8.508 | +1.492 | 13.06 | 1.46 |
| Ca10 | 1 | 0.622 0.171 0.025 | 10 | 8.485 | +1.515 | 13.88 | 1.49 |
| Mg1 | 1 | 0.634 0.224 0.826 | 2 | 0.389 | +1.611 | 6.24 | 1.14 |
| Mg2 | 1 | 0.110 0.615 0.233 | 2 | 0.391 | +1.609 | 6.37 | 1.15 |
| Mg3 | 1 | 0.652 0.306 0.517 | 2 | 0.381 | +1.619 | 5.88 | 1.12 |
| Mg4 | 1 | 0.642 0.262 0.682 | 2 | 0.386 | +1.615 | 6.20 | 1.14 |
| Mg5 | 1 | 0.634 0.724 0.828 | 2 | 0.384 | +1.617 | 6.18 | 1.14 |
| Mg6 | 1 | 0.110 0.116 0.231 | 2 | 0.387 | +1.613 | 6.29 | 1.14 |
| Mg7 | 1 | 0.652 0.807 0.517 | 2 | 0.382 | +1.619 | 5.88 | 1.12 |
| Mg8 | 1 | 0.642 0.762 0.683 | 2 | 0.385 | +1.615 | 6.26 | 1.14 |
| H1 | 1 | 0.116 0.641 0.138 | 1 | 1.753 | -0.753 | 12.44 | 1.44 |
| H2 | 1 | 0.104 0.595 0.305 | 1 | 1.771 | -0.771 | 20.88 | 1.71 |
| H3 | 1 | 0.151 0.301 0.536 | 1 | 1.798 | -0.798 | 11.90 | 1.42 |
| H4 | 1 | 0.143 0.268 0.661 | 1 | 1.795 | -0.795 | 12.72 | 1.45 |
| H5 | 1 | 0.629 0.200 0.917 | 1 | 1.756 | -0.756 | 12.39 | 1.44 |
| H6 | 1 | 0.620 0.482 0.063 | 1 | 1.737 | -0.737 | 11.84 | 1.41 |
| H7 | 1 | 0.111 0.868 0.211 | 1 | 1.796 | -0.796 | 12.59 | 1.44 |
| H8 | 1 | 0.650 0.551 0.536 | 1 | 1.797 | -0.797 | 11.80 | 1.41 |
| H9 | 1 | 0.643 0.518 0.662 | 1 | 1.794 | -0.794 | 12.65 | 1.45 |
| H10 | 1 | 0.133 0.219 0.846 | 1 | 1.799 | -0.799 | 12.65 | 1.45 |
| H11 | 1 | 0.611 0.621 0.211 | 1 | 1.800 | -0.800 | 12.60 | 1.44 |
| H12 | 1 | 0.647 0.285 0.599 | 1 | 1.752 | -0.752 | 9.47 | 1.31 |
| H13 | 1 | 0.638 0.243 0.754 | 1 | 1.790 | -0.790 | 20.41 | 1.70 |
| H14 | 1 | 0.124 0.358 0.994 | 1 | 1.736 | -0.736 | 11.90 | 1.42 |
| H15 | 1 | 0.633 0.466 0.845 | 1 | 1.795 | -0.795 | 12.68 | 1.45 |
| H16 | 1 | 0.100 0.096 0.303 | 1 | 1.771 | -0.771 | 20.83 | 1.71 |
| H17 | 1 | 0.151 0.801 0.536 | 1 | 1.798 | -0.798 | 11.88 | 1.42 |
| H18 | 1 | 0.143 0.768 0.662 | 1 | 1.795 | -0.795 | 12.77 | 1.45 |
| H19 | 1 | 0.124 0.001 0.994 | 1 | 1.738 | -0.738 | 11.94 | 1.42 |
| H20 | 1 | 0.111 0.374 0.211 | 1 | 1.796 | -0.796 | 12.58 | 1.44 |
| H21 | 1 | 0.651 0.051 0.537 | 1 | 1.796 | -0.796 | 11.79 | 1.41 |
| H22 | 1 | 0.643 0.018 0.661 | 1 | 1.794 | -0.794 | 12.62 | 1.44 |
| H23 | 1 | 0.133 0.719 0.845 | 1 | 1.792 | -0.792 | 12.87 | 1.45 |
| H24 | 1 | 0.611 0.121 0.212 | 1 | 1.793 | -0.793 | 12.76 | 1.45 |
| H25 | 1 | 0.647 0.784 0.599 | 1 | 1.750 | -0.750 | 9.48 | 1.31 |
| H26 | 1 | 0.638 0.743 0.755 | 1 | 1.791 | -0.791 | 20.39 | 1.69 |
| H27 | 1 | 0.620 0.840 0.063 | 1 | 1.738 | -0.738 | 11.87 | 1.42 |
| H28 | 1 | 0.633 0.972 0.846 | 1 | 1.795 | -0.795 | 12.65 | 1.45 |
| S1 | 1 | 0.662 0.333 0.418 | 6 | 7.516 | -1.516 | 35.58 | 2.04 |
| S2 | 1 | 0.117 0.147 0.115 | 6 | 7.468 | -1.468 | 28.40 | 1.89 |
| S3 | 1 | 0.627 0.693 0.942 | 6 | 7.471 | -1.471 | 28.44 | 1.89 |
| S4 | 1 | 0.662 0.835 0.418 | 6 | 7.516 | -1.516 | 35.61 | 2.04 |

For an error bar the charges were found again in r²SCAN with lighter settings: 500 eV, a 3×2×1 mesh, a grid of 54×108×360 points and no rVV10.

```
* Integrated atomic properties
# Integrable properties 1 to 4
# Id   cp   ncp   Name  Z   mult     Volume            Pop             Lap          electrons
  1    1    1      H    1   --   8.37522981E+01  1.75217860E+00  3.41448835E-02  1.75112320E+00
  2    2    2      H    1   --   1.40678269E+02  1.78070328E+00 -3.17517733E-01  1.76752038E+00
  3    3    3      H    1   --   8.03077450E+01  1.81061457E+00  2.67709196E-01  1.79792575E+00
  4    4    4      H    1   --   8.58322447E+01  1.80773931E+00 -3.06712345E-02  1.79434548E+00
  5    5    5      H    1   --   8.34821947E+01  1.75615886E+00  8.20155436E-03  1.75436292E+00
  6    6    6      H    1   --   7.98695976E+01  1.73638833E+00  1.27961662E-01  1.73752194E+00
  7    7    7      H    1   --   8.49343190E+01  1.80820444E+00 -5.36427776E-03  1.79418293E+00
  8    8    8      H    1   --   7.96161271E+01  1.80949451E+00  2.77625552E-01  1.79656341E+00
  9    9    9      H    1   --   8.53050003E+01  1.80655821E+00  1.38495455E-01  1.79296785E+00
  10   10   10     H    1   --   8.53511508E+01  1.81123311E+00 -4.10971469E-02  1.79754154E+00
  11   11   11     H    1   --   8.50591929E+01  1.81241629E+00  5.31605721E-01  1.79928158E+00
  12   12   12     H    1   --   6.36599335E+01  1.75721927E+00  2.66877583E-01  1.74964663E+00
  13   13   13     H    1   --   1.37465840E+02  1.80986389E+00  3.56695795E-02  1.78662679E+00
  14   14   14     H    1   --   8.02655427E+01  1.73556984E+00  2.95542727E-01  1.73679087E+00
  15   15   15     H    1   --   8.54422663E+01  1.80714675E+00  1.40112807E-01  1.79263855E+00
  16   16   16     H    1   --   1.40267600E+02  1.78124908E+00 -6.74892608E-01  1.76831027E+00
  17   17   17     H    1   --   8.01819956E+01  1.81067804E+00  4.00912227E-01  1.79804004E+00
  18   18   18     H    1   --   8.61228545E+01  1.80768949E+00 -1.30833314E-01  1.79452006E+00
  19   19   19     H    1   --   8.05175864E+01  1.73705042E+00  2.02650688E-02  1.73825288E+00
  20   20   20     H    1   --   8.48347698E+01  1.80818558E+00 -1.80343425E-02  1.79421143E+00
  21   21   21     H    1   --   7.95317428E+01  1.80927050E+00  3.70506109E-01  1.79625948E+00
  22   22   22     H    1   --   8.51031997E+01  1.80647248E+00  9.62595983E-02  1.79296368E+00
  23   23   23     H    1   --   8.67326459E+01  1.80393333E+00  4.53741378E-02  1.78952623E+00
  24   24   24     H    1   --   8.60115393E+01  1.80481220E+00  3.17248413E-01  1.79101369E+00
  25   25   25     H    1   --   6.37429224E+01  1.75536938E+00  5.35360496E-01  1.74799407E+00
  26   26   26     H    1   --   1.37278310E+02  1.80980189E+00 -4.13026668E-01  1.78681605E+00
  27   27   27     H    1   --   8.00847893E+01  1.73765007E+00  1.83389939E-01  1.73879001E+00
  28   28   28     H    1   --   8.52754738E+01  1.80704734E+00  1.59319140E-01  1.79251018E+00
  29   29   29     Mg   12  --   4.22411545E+01  1.02729509E+01 -1.34770905E-01  3.90088654E-01
  30   30   30     Mg   12  --   4.30274614E+01  1.03754215E+01 -1.73417943E-01  3.92737137E-01
  31   31   31     Mg   12  --   3.98287235E+01  1.07533100E+01 -7.08061344E-01  3.83964367E-01
  32   32   32     Mg   12  --   4.19062167E+01  1.01353139E+01 -1.76412649E-01  3.86768694E-01
  33   33   33     Mg   12  --   4.18513437E+01  1.06428729E+01 -7.33921389E-02  3.84955835E-01
  34   34   34     Mg   12  --   4.25243916E+01  1.03265503E+01  3.53931775E-01  3.88120452E-01
  35   35   35     Mg   12  --   3.98267008E+01  1.06928629E+01 -6.35219660E-01  3.84116036E-01
  36   36   36     Mg   12  --   4.23441987E+01  1.02939658E+01 -2.54374439E-01  3.86548910E-01
  37   37   37     S    16  --   2.39751788E+02  1.75316137E+01 -1.62785068E-01  7.51359749E+00
  38   38   38     S    16  --   1.91427743E+02  1.71870243E+01 -1.19854534E-01  7.46930338E+00
  39   39   39     S    16  --   1.91666817E+02  1.88222163E+01  3.91356674E-01  7.47190431E+00
  40   40   40     S    16  --   2.39921087E+02  1.74430685E+01 -2.52335971E-01  7.51364295E+00
  41   41   41     Ca   20  --   8.84915205E+01  2.04246584E+01 -1.39371133E-01  8.54056952E+00
  42   42   42     Ca   20  --   8.84063598E+01  1.96540946E+01 -7.47602524E-01  8.53800270E+00
  43   43   43     Ca   20  --   9.76866915E+01  2.16762783E+01  6.40311786E-02  8.50170925E+00
  44   44   44     Ca   20  --   8.85759563E+01  1.96049808E+01  2.50738520E-01  8.51153158E+00
  45   45   45     Ca   20  --   9.41225283E+01  1.81113737E+01 -1.39331034E-01  8.48595570E+00
  46   46   46     Ca   20  --   8.83741424E+01  1.83262798E+01 -1.00192295E-01  8.53972722E+00
  47   47   47     Ca   20  --   8.85211061E+01  1.82643528E+01 -1.34068129E-01  8.53892340E+00
  48   48   48     Ca   20  --   9.82200289E+01  1.92355790E+01  3.66943409E-01  8.50060364E+00
  49   49   49     Ca   20  --   8.85740992E+01  1.87251051E+01  2.78163644E-03  8.51153018E+00
  50   50   50     Ca   20  --   9.39842967E+01  1.78205691E+01 -9.97379491E-02  8.48745111E+00
------------------------------------------------------------------------------------------------
  Sum                            4.62798151E+03  3.96401141E+02 -2.19885221E-12  1.68000000E+02
```

critic2 took 7.4 s, reading the grids included, with 16 threads (AMD EPYC).

Then they were found with those settings in the hybrid HSE06.

```
       N       E                     dE             d eps       ncg     rms          rms(c)
DAV:   1    -0.252472289510E+03   -0.25247E+03   -0.38448E+00  1212   0.105E+01    0.269E+00
DAV:   2    -0.252506390874E+03   -0.34101E-01   -0.14694E-01  1420   0.225E+00    0.237E+00
DAV:   3    -0.252502721517E+03    0.36694E-02   -0.68880E-03  1112   0.418E-01    0.179E+00
DAV:   4    -0.252500104622E+03    0.26169E-02   -0.24302E-03   956   0.193E-01    0.133E+00
DAV:   5    -0.252498898337E+03    0.12063E-02   -0.15044E-03   868   0.177E-01    0.987E-01
DAV:   6    -0.252498347801E+03    0.55054E-03   -0.66612E-04   676   0.143E-01    0.730E-01
DAV:   7    -0.252498073208E+03    0.27459E-03   -0.40867E-04   628   0.172E-01    0.543E-01
DAV:   8    -0.252497932888E+03    0.14032E-03   -0.44617E-04   616   0.156E-01    0.398E-01
DAV:   9    -0.252497875539E+03    0.57349E-04   -0.38294E-04   576   0.160E-01    0.295E-01
DAV:  10    -0.252497855077E+03    0.20462E-04   -0.33929E-04   560   0.144E-01    0.213E-01
DAV:  11    -0.252497853898E+03    0.11797E-05   -0.26805E-04   560   0.130E-01    0.157E-01
DAV:  12    -0.252497857814E+03   -0.39164E-05   -0.20799E-04   552   0.117E-01    0.111E-01
DAV:  13    -0.252497863669E+03   -0.58548E-05   -0.15768E-04   552   0.983E-02    0.825E-02
DAV:  14    -0.252497868194E+03   -0.45252E-05   -0.11591E-04   540   0.888E-02
   1 F= -.25249787E+03 E0= -.25249787E+03  d E =-.156220E-42
```

```
* Integrated atomic properties
# Integrable properties 1 to 4
# Id   cp   ncp   Name  Z   mult     Volume            Pop             Lap          electrons
  1    1    1      H    1   --   8.35997603E+01  1.75021306E+00  7.21742979E-02  1.74816588E+00
  2    2    2      H    1   --   1.40790733E+02  1.77654181E+00 -3.28313984E-01  1.76736730E+00
  3    3    3      H    1   --   8.01997210E+01  1.80559201E+00  3.12443808E-01  1.79225698E+00
  4    4    4      H    1   --   8.56369854E+01  1.80296581E+00 -3.42784410E-02  1.78985563E+00
  5    5    5      H    1   --   8.33345666E+01  1.75395791E+00  5.27461827E-04  1.75143790E+00
  6    6    6      H    1   --   7.99764060E+01  1.73854362E+00  1.29293786E-01  1.73798544E+00
  7    7    7      H    1   --   8.46984721E+01  1.80304304E+00  1.11163906E-03  1.78922131E+00
  8    8    8      H    1   --   7.95022478E+01  1.80457352E+00  3.35236282E-01  1.79095765E+00
  9    9    9      H    1   --   8.50998761E+01  1.80181509E+00  1.40568999E-01  1.78842949E+00
  10   10   10     H    1   --   8.51639156E+01  1.80661010E+00 -5.45527182E-03  1.79336241E+00
  11   11   11     H    1   --   8.48501655E+01  1.80803019E+00  5.40853475E-01  1.79504276E+00
  12   12   12     H    1   --   6.36409800E+01  1.75719062E+00  2.84744519E-01  1.74891888E+00
  13   13   13     H    1   --   1.37281175E+02  1.80064351E+00  2.56636948E-02  1.78210116E+00
  14   14   14     H    1   --   8.03732164E+01  1.73777204E+00  2.98930898E-01  1.73725679E+00
  15   15   15     H    1   --   8.52308544E+01  1.80176299E+00  1.62413258E-01  1.78765881E+00
  16   16   16     H    1   --   1.40398910E+02  1.77721572E+00 -6.86127942E-01  1.76841286E+00
  17   17   17     H    1   --   8.00753539E+01  1.80570812E+00  4.53530418E-01  1.79236836E+00
  18   18   18     H    1   --   8.59233782E+01  1.80301682E+00 -1.12609366E-01  1.79003504E+00
  19   19   19     H    1   --   8.06317077E+01  1.73932736E+00  2.80586999E-02  1.73879798E+00
  20   20   20     H    1   --   8.45988486E+01  1.80306152E+00 -1.76103180E-02  1.78925242E+00
  21   21   21     H    1   --   7.94174050E+01  1.80432554E+00  4.06298381E-01  1.79062429E+00
  22   22   22     H    1   --   8.48982983E+01  1.80177945E+00  1.01317100E-01  1.78838874E+00
  23   23   23     H    1   --   8.64944662E+01  1.79773944E+00  8.90837284E-02  1.78358825E+00
  24   24   24     H    1   --   8.57463630E+01  1.79889749E+00  3.48652559E-01  1.78503093E+00
  25   25   25     H    1   --   6.37219203E+01  1.75531925E+00  5.12537736E-01  1.74736474E+00
  26   26   26     H    1   --   1.37098489E+02  1.80041271E+00 -4.42085015E-01  1.78230563E+00
  27   27   27     H    1   --   8.01973261E+01  1.73987628E+00  1.88759224E-01  1.73932117E+00
  28   28   28     H    1   --   8.50651292E+01  1.80165394E+00  1.77608094E-01  1.78753687E+00
  29   29   29     Mg   12  --   4.29080521E+01  1.02904796E+01 -1.69496562E-01  4.07116057E-01
  30   30   30     Mg   12  --   4.37154260E+01  1.03932120E+01 -1.92591319E-01  4.09764086E-01
  31   31   31     Mg   12  --   4.03650039E+01  1.07713487E+01 -8.00011283E-01  3.99510348E-01
  32   32   32     Mg   12  --   4.25679878E+01  1.01527754E+01 -1.83831074E-01  4.03640302E-01
  33   33   33     Mg   12  --   4.24924219E+01  1.06601864E+01 -1.20407608E-01  4.01465953E-01
  34   34   34     Mg   12  --   4.31826615E+01  1.03440871E+01  3.45019657E-01  4.04658560E-01
  35   35   35     Mg   12  --   4.03619486E+01  1.07108949E+01 -7.22251303E-01  3.99651266E-01
  36   36   36     Mg   12  --   4.30218194E+01  1.03114240E+01 -2.17660924E-01  4.03371811E-01
  37   37   37     S    16  --   2.39472780E+02  1.75345500E+01 -1.77308822E-01  7.51884497E+00
  38   38   38     S    16  --   1.91540454E+02  1.72003360E+01 -1.43168062E-01  7.48237123E+00
  39   39   39     S    16  --   1.91765755E+02  1.88351632E+01  3.61488748E-01  7.48472442E+00
  40   40   40     S    16  --   2.39644422E+02  1.74459371E+01 -3.00432893E-01  7.51887892E+00
  41   41   41     Ca   20  --   8.83182235E+01  2.04177051E+01 -1.39153285E-01  8.53318134E+00
  42   42   42     Ca   20  --   8.82347861E+01  1.96473998E+01 -7.35186010E-01  8.53079220E+00
  43   43   43     Ca   20  --   9.76104224E+01  2.16671637E+01  5.90438662E-02  8.49349856E+00
  44   44   44     Ca   20  --   8.83430352E+01  1.95982392E+01  2.63098661E-01  8.50443025E+00
  45   45   45     Ca   20  --   9.39495224E+01  1.81065583E+01 -1.58951996E-01  8.47949800E+00
  46   46   46     Ca   20  --   8.81990348E+01  1.83190968E+01 -1.06052136E-01  8.53229481E+00
  47   47   47     Ca   20  --   8.83494981E+01  1.82575748E+01 -1.33741531E-01  8.53172962E+00
  48   48   48     Ca   20  --   9.81453395E+01  1.92262803E+01  3.53612434E-01  8.49227406E+00
  49   49   49     Ca   20  --   8.83408546E+01  1.87182287E+01  2.12799174E-02  8.50447274E+00
  50   50   50     Ca   20  --   9.38053876E+01  1.78155122E+01 -8.66261973E-02  8.48078518E+00
------------------------------------------------------------------------------------------------
  Sum                            4.62798151E+03  3.96401742E+02 -4.71955808E-13  1.68000000E+02
```

The error bar is the root of the sum of the squares of the two changes in each element's mean. It covers the settings and the choice between these two functionals, and not the choice of how to divide space.

| Element | First run (e) | Lighter settings (e) | HSE06 (e) | ± |
| --- | --- | --- | --- | --- |
| Ca | +1.487 | +1.484 | +1.492 | 0.008 |
| Mg | +1.615 | +1.613 | +1.596 | 0.017 |
| H | -0.779 | -0.778 | -0.774 | 0.004 |
| S | -1.493 | -1.492 | -1.501 | 0.009 |

Hirshfeld's rule divides space otherwise. It shares the density at each point among the atoms in proportion to their free, neutral densities, and usually gives smaller charges. Here it was applied to the smooth valence density of the first run.

```
* Integrated atomic properties
# Integrable properties 1 to 4
# Id   cp   ncp   Name  Z   mult     Volume            Pop             Lap          electrons
  1    1    1      H    1   --   3.89742260E+01  1.12223573E+00 -3.84710771E-01  1.11768289E+00
  2    2    2      H    1   --   5.43803621E+01  1.20558082E+00 -2.67689741E-01  1.18502359E+00
  3    3    3      H    1   --   3.62444672E+01  1.15568443E+00 -2.48266436E-01  1.12927276E+00
  4    4    4      H    1   --   3.77617386E+01  1.15693978E+00 -2.50515591E-01  1.13077188E+00
  5    5    5      H    1   --   3.87463526E+01  1.12109316E+00 -3.80260632E-01  1.11554026E+00
  6    6    6      H    1   --   3.98411479E+01  1.17148657E+00 -3.01608561E-01  1.17040233E+00
  7    7    7      H    1   --   3.75902801E+01  1.15666622E+00 -2.39292966E-01  1.12982746E+00
  8    8    8      H    1   --   3.60735575E+01  1.15590187E+00 -2.43631757E-01  1.12903410E+00
  9    9    9      H    1   --   3.76616214E+01  1.15703919E+00 -2.48083679E-01  1.13040641E+00
  10   10   10     H    1   --   3.76250399E+01  1.15678610E+00 -2.39553273E-01  1.13045567E+00
  11   11   11     H    1   --   3.74531084E+01  1.15603624E+00 -2.47656652E-01  1.13067543E+00
  12   12   12     H    1   --   3.28462535E+01  1.13306733E+00 -2.71418275E-01  1.11558423E+00
  13   13   13     H    1   --   5.33027897E+01  1.19194981E+00 -2.46841504E-01  1.15210799E+00
  14   14   14     H    1   --   3.99427031E+01  1.17148137E+00 -3.00769621E-01  1.17030753E+00
  15   15   15     H    1   --   3.78339588E+01  1.15757937E+00 -2.31208829E-01  1.12975355E+00
  16   16   16     H    1   --   5.46308926E+01  1.20798260E+00 -2.73413455E-01  1.18817630E+00
  17   17   17     H    1   --   3.62017249E+01  1.15573370E+00 -2.46750959E-01  1.12932248E+00
  18   18   18     H    1   --   3.78374762E+01  1.15694138E+00 -2.53796542E-01  1.13100837E+00
  19   19   19     H    1   --   3.99450487E+01  1.17145344E+00 -3.01275345E-01  1.17028649E+00
  20   20   20     H    1   --   3.75642455E+01  1.15668813E+00 -2.39177688E-01  1.12986949E+00
  21   21   21     H    1   --   3.60698224E+01  1.15608469E+00 -2.41598665E-01  1.12903724E+00
  22   22   22     H    1   --   3.76089177E+01  1.15706900E+00 -2.47311894E-01  1.13042881E+00
  23   23   23     H    1   --   3.82684220E+01  1.15799878E+00 -2.33602602E-01  1.12999696E+00
  24   24   24     H    1   --   3.79251654E+01  1.15680743E+00 -2.40592304E-01  1.12981632E+00
  25   25   25     H    1   --   3.29302535E+01  1.13282541E+00 -2.74585925E-01  1.11596217E+00
  26   26   26     H    1   --   5.36570681E+01  1.19351939E+00 -2.53721887E-01  1.15487341E+00
  27   27   27     H    1   --   3.98415223E+01  1.17147208E+00 -3.01453445E-01  1.17039239E+00
  28   28   28     H    1   --   3.77969318E+01  1.15762653E+00 -2.31126869E-01  1.12979249E+00
  29   29   29     Mg   12  --   1.55964272E+02  1.15607953E+01  3.36601349E-01  1.75241845E+00
  30   30   30     Mg   12  --   1.55777894E+02  1.16580520E+01  3.18713392E-01  1.74824244E+00
  31   31   31     Mg   12  --   1.27459645E+02  1.17116360E+01  5.29507610E-01  1.77935428E+00
  32   32   32     Mg   12  --   1.55394035E+02  1.15705584E+01  3.23773819E-01  1.76029777E+00
  33   33   33     Mg   12  --   1.52951043E+02  1.15154500E+01  4.68281939E-01  1.75538149E+00
  34   34   34     Mg   12  --   1.52695456E+02  1.18113520E+01  4.38969965E-01  1.75322483E+00
  35   35   35     Mg   12  --   1.27410288E+02  1.16861711E+01  5.28952790E-01  1.77967795E+00
  36   36   36     Mg   12  --   1.56886519E+02  1.16648211E+01  3.36241007E-01  1.75565907E+00
  37   37   37     S    16  --   1.38342884E+02  1.60446079E+01 -1.66325401E+00  6.27083036E+00
  38   38   38     S    16  --   1.23789686E+02  1.59440740E+01 -1.83247114E+00  6.19358770E+00
  39   39   39     S    16  --   1.23820962E+02  1.61971840E+01 -1.83567718E+00  6.19078443E+00
  40   40   40     S    16  --   1.38370056E+02  1.61488349E+01 -1.66426975E+00  6.27071685E+00
  41   41   41     Ca   20  --   1.67365179E+02  2.01276482E+01  1.06063567E+00  9.73293049E+00
  42   42   42     Ca   20  --   1.67145624E+02  1.95717328E+01  1.05843974E+00  9.73424718E+00
  43   43   43     Ca   20  --   2.22322823E+02  1.94351033E+01  1.50506118E+00  9.67841751E+00
  44   44   44     Ca   20  --   1.65135762E+02  1.92966769E+01  8.64884461E-01  9.68443448E+00
  45   45   45     Ca   20  --   1.78647444E+02  1.92124236E+01  1.08268784E+00  9.71255307E+00
  46   46   46     Ca   20  --   1.67352234E+02  1.95851770E+01  1.06651332E+00  9.73286813E+00
  47   47   47     Ca   20  --   1.67126368E+02  1.93183461E+01  1.06157152E+00  9.73423200E+00
  48   48   48     Ca   20  --   2.24025956E+02  1.95228884E+01  1.50533867E+00  9.67622585E+00
  49   49   49     Ca   20  --   1.65144095E+02  1.94184101E+01  8.63878690E-01  9.68403393E+00
  50   50   50     Ca   20  --   1.78298187E+02  1.98521711E+01  1.08553498E+00  9.71407253E+00
------------------------------------------------------------------------------------------------
  Sum                            4.62798151E+03  3.85355845E+02  1.69234182E-10  1.68000000E+02
```

critic2 took 23.4 s, reading the grids included, with 16 threads (Intel(R) Xeon(R) Processor).

| Element | Valence | Mean N | Hirshfeld charge (e) | Bader charge (e) |
| --- | --- | --- | --- | --- |
| Ca | 10 | 9.708 | +0.292 | +1.487 |
| Mg | 2 | 1.761 | +0.239 | +1.615 |
| H | 1 | 1.139 | -0.139 | -0.779 |
| S | 6 | 6.231 | -0.231 | -1.493 |

The nominal charges are oxidation states that were assumed with the composition, and not calculated, so they need not be this structure's. Against them the mean Bader charges are Ca +1.49 for +2 (74%), Mg +1.61 for +2 (81%), H -0.78 for -1 (78%) and S -1.49 for -2 (75%).

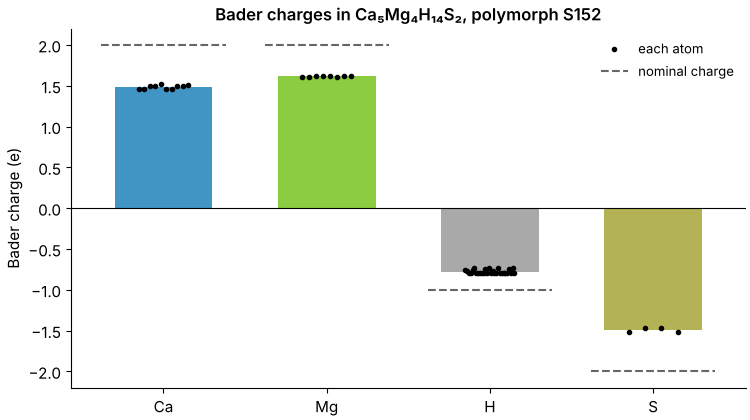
The Bader charge of each atom (dots) and each element's mean (bars), with the assumed nominal charges (dashed).

Neighbours are pairs with no third atom in the sphere that they span, and within 1.2 times either atom's nearest distance, with each distance scaled by the two covalent radii. A contact with under a fifth of the density of the densest one between the same elements is left out, as is one whose line dips twice. Along each pair's straight line the density of all electrons was interpolated, and its least value found. That lies close to the bond critical point of an unbent bond. It is low where closed shells touch, and higher where electrons are shared. Its place divides the distance into two radii.

| Pair | Distance (Å) | In the cell | Least density (e/Å³) | First radius (Å) | Second radius (Å) |
| --- | --- | --- | --- | --- | --- |
| Mg4–H13 | 1.786 | 1 | 0.277 | 0.91 | 0.88 |
| Mg8–H26 | 1.788 | 1 | 0.278 | 0.91 | 0.88 |
| Mg2–H2 | 1.790 | 1 | 0.282 | 0.91 | 0.88 |
| Mg1–H13 | 1.799 | 1 | 0.266 | 0.92 | 0.88 |
| Mg6–H16 | 1.804 | 1 | 0.273 | 0.92 | 0.88 |
| Mg5–H26 | 1.818 | 1 | 0.254 | 0.93 | 0.89 |
| Mg1–H28 | 1.893 | 1 | 0.221 | 0.95 | 0.95 |
| Mg1–H15 | 1.893 | 1 | 0.221 | 0.95 | 0.95 |
| Mg2–H20 | 1.906 | 1 | 0.215 | 0.95 | 0.95 |
| Mg2–H7 | 1.906 | 1 | 0.215 | 0.95 | 0.95 |
| Mg5–H23 | 1.907 | 2 | 0.213 | 0.95 | 0.95 |
| Mg3–H21 | 1.915 | 1 | 0.207 | 0.96 | 0.96 |
| Mg7–H21 | 1.915 | 1 | 0.208 | 0.96 | 0.96 |
| Mg7–H8 | 1.917 | 1 | 0.207 | 0.96 | 0.96 |
| Mg3–H8 | 1.918 | 1 | 0.206 | 0.96 | 0.96 |
| Mg6–H24 | 1.919 | 1 | 0.208 | 0.96 | 0.96 |
| Mg6–H24 | 1.920 | 1 | 0.208 | 0.96 | 0.96 |
| Mg4–H9 | 1.921 | 1 | 0.205 | 0.96 | 0.96 |
| Mg4–H22 | 1.921 | 1 | 0.205 | 0.96 | 0.96 |
| Mg5–H28 | 1.923 | 1 | 0.204 | 0.96 | 0.96 |
| Mg5–H15 | 1.923 | 1 | 0.204 | 0.96 | 0.96 |
| Mg3–H3 | 1.924 | 2 | 0.204 | 0.96 | 0.96 |
| Mg7–H17 | 1.924 | 2 | 0.204 | 0.96 | 0.96 |
| Mg8–H22 | 1.925 | 1 | 0.203 | 0.96 | 0.96 |
| Mg8–H9 | 1.925 | 1 | 0.203 | 0.96 | 0.96 |
| Mg1–H10 | 1.929 | 2 | 0.203 | 0.96 | 0.96 |
| Mg4–H4 | 1.930 | 2 | 0.201 | 0.96 | 0.96 |
| Mg8–H18 | 1.934 | 1 | 0.199 | 0.95 | 0.99 |
| Mg8–H18 | 1.935 | 1 | 0.199 | 0.95 | 0.99 |
| Mg6–H20 | 1.937 | 1 | 0.198 | 0.95 | 0.99 |
| Mg6–H7 | 1.937 | 1 | 0.198 | 0.95 | 0.99 |
| Mg2–H11 | 1.942 | 1 | 0.197 | 0.95 | 0.99 |
| Mg2–H11 | 1.943 | 1 | 0.197 | 0.95 | 0.99 |
| Mg3–H12 | 2.048 | 1 | 0.161 | 0.98 | 1.06 |
| Mg7–H25 | 2.052 | 1 | 0.161 | 0.98 | 1.07 |
| Mg4–H12 | 2.069 | 1 | 0.154 | 0.99 | 1.08 |
| Mg8–H25 | 2.092 | 1 | 0.147 | 1.00 | 1.09 |
| Mg1–H5 | 2.274 | 1 | 0.115 | 1.05 | 1.23 |
| Mg2–H1 | 2.357 | 1 | 0.100 | 1.08 | 1.27 |
| Ca3–S4 | 2.729 | 1 | 0.221 | 1.23 | 1.50 |
| Ca3–S1 | 2.730 | 1 | 0.221 | 1.23 | 1.50 |
| Ca3–S4 | 2.732 | 1 | 0.220 | 1.23 | 1.50 |
| Ca3–S1 | 2.734 | 1 | 0.219 | 1.23 | 1.50 |
| Ca8–S1 | 2.734 | 1 | 0.218 | 1.23 | 1.50 |
| Ca8–S4 | 2.735 | 1 | 0.218 | 1.23 | 1.50 |
| Ca8–S1 | 2.736 | 1 | 0.218 | 1.23 | 1.50 |
| Ca8–S4 | 2.738 | 1 | 0.217 | 1.23 | 1.51 |
| Ca1–S3 | 2.785 | 1 | 0.197 | 1.25 | 1.53 |
| Ca1–S3 | 2.786 | 1 | 0.197 | 1.25 | 1.53 |
| Ca6–S3 | 2.786 | 2 | 0.197 | 1.25 | 1.53 |
| Ca2–S2 | 2.794 | 2 | 0.194 | 1.26 | 1.54 |
| Ca7–S2 | 2.794 | 2 | 0.193 | 1.26 | 1.54 |
| Ca10–S2 | 2.918 | 1 | 0.147 | 1.31 | 1.60 |
| Ca10–S2 | 2.919 | 1 | 0.146 | 1.31 | 1.61 |
| Ca5–S3 | 2.954 | 1 | 0.135 | 1.33 | 1.62 |
| Ca5–S3 | 2.956 | 1 | 0.134 | 1.33 | 1.63 |
| Mg3–S1 | 2.442 | 1 | 0.235 | 0.93 | 1.51 |
| Mg7–S4 | 2.442 | 1 | 0.235 | 0.93 | 1.51 |
| Mg5–S3 | 2.829 | 1 | 0.113 | 1.05 | 1.78 |
| Mg6–S2 | 2.887 | 1 | 0.102 | 1.07 | 1.82 |
| Ca3–H2 | 2.099 | 1 | 0.249 | 1.22 | 0.88 |
| Ca8–H16 | 2.100 | 1 | 0.251 | 1.22 | 0.88 |
| Ca1–H14 | 2.200 | 1 | 0.217 | 1.25 | 0.95 |
| Ca6–H19 | 2.200 | 1 | 0.217 | 1.25 | 0.95 |
| Ca2–H27 | 2.219 | 1 | 0.208 | 1.26 | 0.95 |
| Ca7–H6 | 2.219 | 1 | 0.208 | 1.26 | 0.95 |
| Ca2–H11 | 2.357 | 1 | 0.149 | 1.30 | 1.06 |
| Ca7–H11 | 2.357 | 1 | 0.149 | 1.30 | 1.06 |
| Ca1–H10 | 2.367 | 1 | 0.146 | 1.30 | 1.07 |
| Ca6–H10 | 2.367 | 1 | 0.146 | 1.30 | 1.07 |
| Ca5–H6 | 2.396 | 2 | 0.139 | 1.32 | 1.08 |
| Ca5–H27 | 2.396 | 1 | 0.139 | 1.32 | 1.08 |
| Ca5–H27 | 2.397 | 1 | 0.139 | 1.32 | 1.08 |
| Ca10–H19 | 2.406 | 1 | 0.135 | 1.32 | 1.08 |
| Ca10–H14 | 2.406 | 2 | 0.135 | 1.32 | 1.08 |
| Ca10–H19 | 2.407 | 1 | 0.135 | 1.32 | 1.08 |
| Ca7–H20 | 2.408 | 1 | 0.133 | 1.32 | 1.08 |
| Ca2–H7 | 2.409 | 2 | 0.133 | 1.32 | 1.08 |
| Ca7–H20 | 2.409 | 1 | 0.133 | 1.32 | 1.08 |
| Ca9–H18 | 2.409 | 1 | 0.135 | 1.32 | 1.08 |
| Ca4–H4 | 2.410 | 1 | 0.134 | 1.33 | 1.08 |
| Ca4–H18 | 2.410 | 1 | 0.134 | 1.33 | 1.08 |
| Ca9–H4 | 2.410 | 1 | 0.134 | 1.33 | 1.08 |
| Ca9–H22 | 2.415 | 2 | 0.133 | 1.33 | 1.09 |
| Ca4–H9 | 2.417 | 2 | 0.132 | 1.33 | 1.09 |
| Ca6–H28 | 2.422 | 2 | 0.129 | 1.33 | 1.09 |
| Ca1–H15 | 2.423 | 1 | 0.129 | 1.33 | 1.09 |
| Ca1–H15 | 2.424 | 1 | 0.129 | 1.33 | 1.09 |
| Ca4–H17 | 2.427 | 1 | 0.130 | 1.33 | 1.09 |
| Ca9–H17 | 2.430 | 1 | 0.129 | 1.34 | 1.09 |
| Ca4–H8 | 2.432 | 1 | 0.128 | 1.34 | 1.09 |
| Ca4–H3 | 2.433 | 1 | 0.128 | 1.34 | 1.09 |
| Ca9–H3 | 2.433 | 1 | 0.128 | 1.34 | 1.09 |
| Ca9–H21 | 2.434 | 1 | 0.128 | 1.34 | 1.10 |
| Ca9–H21 | 2.435 | 1 | 0.127 | 1.34 | 1.10 |
| Ca4–H8 | 2.438 | 1 | 0.127 | 1.34 | 1.10 |
| Ca7–H24 | 2.446 | 1 | 0.123 | 1.35 | 1.10 |
| Ca2–H24 | 2.447 | 1 | 0.123 | 1.35 | 1.10 |
| Ca1–H23 | 2.464 | 1 | 0.120 | 1.36 | 1.11 |
| Ca6–H23 | 2.464 | 1 | 0.120 | 1.36 | 1.11 |
| Ca10–H27 | 2.559 | 1 | 0.099 | 1.38 | 1.18 |
| Ca10–H6 | 2.559 | 1 | 0.099 | 1.38 | 1.18 |
| Ca5–H19 | 2.576 | 1 | 0.095 | 1.39 | 1.18 |
| Ca5–H14 | 2.577 | 1 | 0.095 | 1.39 | 1.19 |
| Ca1–H5 | 2.603 | 2 | 0.096 | 1.41 | 1.20 |
| Ca6–H5 | 2.603 | 1 | 0.096 | 1.41 | 1.20 |
| Ca6–H5 | 2.604 | 1 | 0.095 | 1.41 | 1.20 |
| Ca5–H1 | 2.605 | 1 | 0.090 | 1.41 | 1.20 |
| Ca2–H1 | 2.608 | 2 | 0.094 | 1.41 | 1.20 |
| Ca7–H1 | 2.608 | 1 | 0.095 | 1.41 | 1.20 |
| Ca7–H1 | 2.610 | 1 | 0.094 | 1.41 | 1.20 |
| Ca4–H25 | 2.621 | 2 | 0.093 | 1.39 | 1.23 |
| Ca9–H25 | 2.622 | 1 | 0.093 | 1.39 | 1.23 |
| Ca9–H25 | 2.623 | 1 | 0.093 | 1.39 | 1.23 |
| Ca4–H12 | 2.626 | 1 | 0.092 | 1.39 | 1.23 |
| Ca4–H12 | 2.627 | 1 | 0.092 | 1.39 | 1.23 |
| Ca9–H12 | 2.628 | 2 | 0.092 | 1.39 | 1.24 |
| Ca10–H5 | 2.673 | 1 | 0.078 | 1.42 | 1.26 |
| Ca3–Ca8 | 3.701 | 1 | 0.058 | 1.85 | 1.85 |
| Ca3–Ca8 | 3.702 | 1 | 0.058 | 1.89 | 1.81 |
| Ca3–Ca3 | 3.721 | 1 | 0.059 | 1.86 | 1.86 |
| Ca8–Ca8 | 3.721 | 1 | 0.058 | 1.86 | 1.86 |

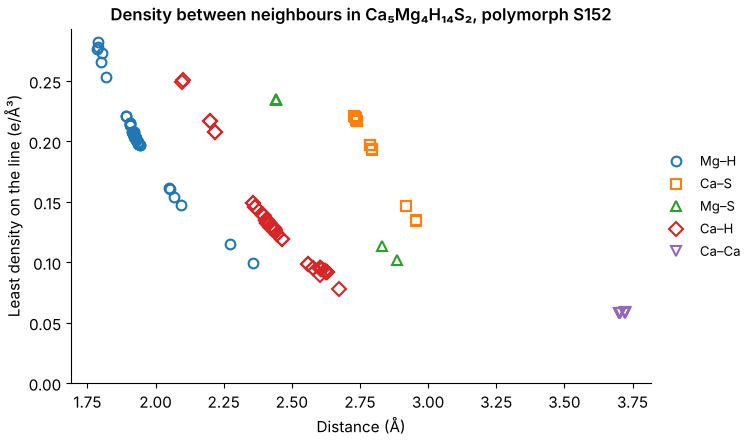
The least electron density on the straight line between each pair of neighbours, against their distance.

This is the density in e/Å³ along the densest contact of each pair of elements, against the share of the way from the first atom to the second.

| Share | Mg–H, 1.79 Å | Ca–S, 2.73 Å | Mg–S, 2.44 Å | Ca–H, 2.10 Å | Ca–Ca, 3.72 Å |
| --- | --- | --- | --- | --- | --- |
| 0.15 | 23.1 | 5.92 | 10.2 | 9.65 | 3.75 |
| 0.20 | 11 | 3.94 | 3.37 | 5.67 | 1.49 |
| 0.25 | 4.89 | 2.1 | 1.13 | 4.18 | 0.507 |
| 0.30 | 2.17 | 1 | 0.443 | 2.67 | 0.181 |
| 0.35 | 0.997 | 0.483 | 0.257 | 1.55 | 0.0876 |
| 0.40 | 0.515 | 0.275 | 0.238 | 0.878 | 0.0642 |
| 0.45 | 0.333 | 0.221 | 0.284 | 0.51 | 0.0596 |
| 0.50 | 0.283 | 0.247 | 0.369 | 0.33 | 0.0591 |
| 0.55 | 0.297 | 0.327 | 0.491 | 0.26 | 0.0594 |
| 0.60 | 0.345 | 0.462 | 0.66 | 0.255 | 0.0638 |
| 0.65 | 0.418 | 0.661 | 0.872 | 0.292 | 0.087 |
| 0.70 | 0.523 | 0.918 | 1.11 | 0.364 | 0.18 |
| 0.75 | 0.671 | 1.2 | 1.35 | 0.481 | 0.506 |
| 0.80 | 0.874 | 1.55 | 1.97 | 0.663 | 1.49 |
| 0.85 | 1.15 | 3.9 | 6.68 | 0.934 | 3.76 |

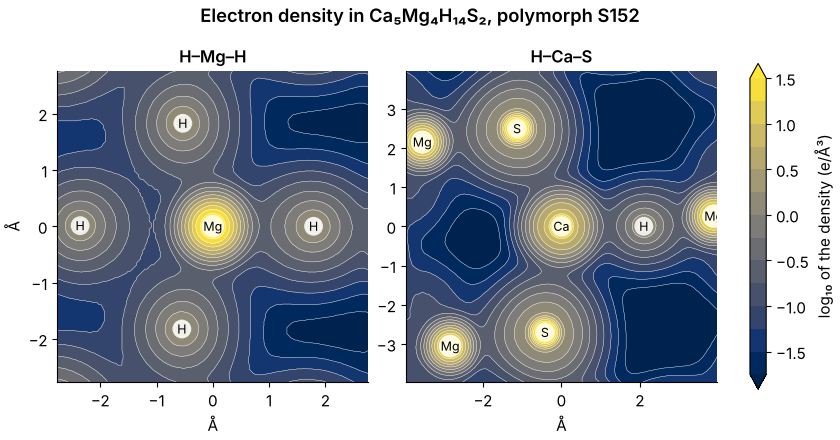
The density of all electrons in planes through H–Mg–H and H–Ca–S, with contours a quarter of a decade apart. Atoms within 0.35 Å of a plane are labelled.

The electron localisation function, ELF, is near 1 where electrons pair, 0.5 in a uniform gas, and near 0 between closed shells. It was found from the smooth valence orbitals on a grid of 24×48×150 points, so it is only qualitative near a nucleus, and means nothing inside the cores. These are its values along the same lines.

| Share | Mg–H | Ca–S | Mg–S | Ca–H | Ca–Ca |
| --- | --- | --- | --- | --- | --- |
| 0.25 | 0.53 | 0.84 | 0.35 | 0.85 | 0.55 |
| 0.30 | 0.87 | 0.71 | 0.56 | 0.85 | 0.12 |
| 0.35 | 0.97 | 0.36 | 0.71 | 0.79 | 0.03 |
| 0.40 | 0.99 | 0.12 | 0.80 | 0.64 | 0.03 |
| 0.45 | 0.99 | 0.11 | 0.85 | 0.37 | 0.05 |
| 0.50 | 1.00 | 0.31 | 0.87 | 0.15 | 0.06 |
| 0.55 | 1.00 | 0.66 | 0.88 | 0.12 | 0.05 |
| 0.60 | 1.00 | 0.83 | 0.89 | 0.29 | 0.03 |
| 0.65 | 1.00 | 0.87 | 0.89 | 0.60 | 0.03 |
| 0.70 | 1.00 | 0.88 | 0.86 | 0.88 | 0.12 |
| 0.75 | 1.00 | 0.85 | 0.81 | 1.00 | 0.55 |

| Pair | Mean ELF where the density is least |
| --- | --- |
| Mg–H | 0.87 |
| Ca–S | 0.10 |
| Mg–S | 0.51 |
| Ca–H | 0.08 |
| Ca–Ca | 0.06 |

Only the outer shell of Mg counts in this ELF, which raises it beside that element even where a bond is ionic. A high value there doesn't show covalent bonding.

Its maxima above 0.6 that lie over 0.45 Å from every nucleus mark bonding pairs, lone pairs, or the closed outer shell of an anion or a cation. One this close to a heavy atom can lie inside its core. In a void with almost no density the function is unreliable. Those over 0.5 Å beyond the nearest atom's covalent radius aren't listed. This is the highest beside each site.

| Nearest site | ELF | Fractional position | Distance (Å) | Next nearest | Its distance (Å) |
| --- | --- | --- | --- | --- | --- |
| S1 | 0.89 | 0.667 0.312 0.460 | 1.04 | Mg3 | 1.41 |
| S4 | 0.89 | 0.667 0.833 0.460 | 1.04 | Mg7 | 1.41 |
| Ca3 | 0.88 | 0.167 0.583 0.413 | 0.62 | S1 | 2.61 |
| Ca8 | 0.88 | 0.167 0.083 0.413 | 0.66 | S4 | 2.60 |
| S3 | 0.88 | 0.458 0.688 0.967 | 0.88 | Ca5 | 2.08 |
| S2 | 0.88 | 0.250 0.146 0.087 | 0.86 | Ca10 | 2.06 |
| Ca1 | 0.87 | 0.000 0.396 0.913 | 0.62 | H5 | 2.00 |
| Ca6 | 0.87 | 0.000 0.000 0.913 | 0.59 | H5 | 2.03 |
| Ca7 | 0.87 | 0.750 0.438 0.147 | 0.60 | H1 | 2.03 |
| Ca2 | 0.87 | 0.625 0.896 0.173 | 0.61 | H24 | 1.99 |
| Ca10 | 0.87 | 0.625 0.188 0.000 | 0.62 | H5 | 2.06 |
| Ca5 | 0.87 | 0.125 0.708 0.053 | 0.59 | H27 | 2.11 |
| Ca9 | 0.87 | 0.167 0.958 0.593 | 0.60 | H17 | 1.91 |
| Ca4 | 0.87 | 0.292 0.562 0.593 | 0.59 | H8 | 1.95 |

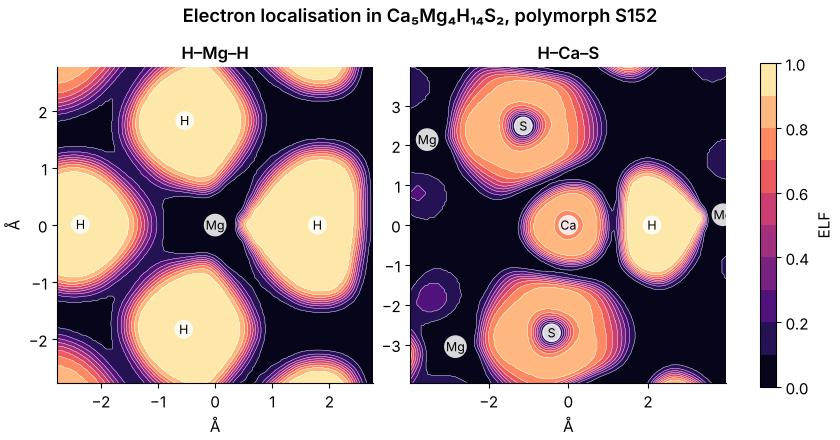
The electron localisation function of the valence electrons in planes through H–Mg–H and H–Ca–S. Atoms within 0.35 Å of a plane are labelled, and values inside their cores mean nothing. Any specks or ragged edges where the density is low are numerical noise.

VASP averages an electron's electrostatic energy in the smooth density over a small sphere round each nucleus. Between atoms of one element, a lower energy tends to bind the core electrons more tightly. It isn't a core level, which also feels exchange and correlation, and the true shape of the atom's own shells inside its sphere. So calculated core levels can split by more or less. These are VASP's values in eV, with the atoms in order of atomic number.

```
 average (electrostatic) potential at core
       1 -31.3220       2 -31.3762       3 -32.5309       4 -32.4719       5 -31.5149
       6 -30.5125       7 -32.0233       8 -32.5488       9 -32.4749      10 -32.3544
      11 -32.1394      12 -32.1880      13 -31.9473      14 -30.5616      15 -32.2339
      16 -31.2371      17 -32.5422      18 -32.4514      19 -30.5617      20 -32.0225
      21 -32.5521      22 -32.4776      23 -32.0955      24 -31.8927      25 -32.1672
      26 -31.8025      27 -30.5123      28 -32.2336      29 -41.5873      30 -41.3509
      31 -41.8557      32 -41.7045      33 -41.5322      34 -41.2871      35 -41.8568
      36 -41.7052      37-141.1129      38-140.4435      39-140.5793      40-141.1149
      41-100.6229      42-100.4814      43-101.0617      44-101.5980      45-100.4440
      46-100.6226      47-100.4810      48-101.0636      49-101.5992      50-100.4242
```

| Site | Energy at the core (eV) | Below the element's mean (eV) | Madelung potential of the Bader charges (V) | Of the nominal charges (V) |
| --- | --- | --- | --- | --- |
| Ca1 | -100.623 | -0.22 | -14.39 | -19.45 |
| Ca2 | -100.481 | -0.36 | -14.87 | -19.92 |
| Ca3 | -101.062 | +0.22 | -14.14 | -18.71 |
| Ca4 | -101.598 | +0.76 | -13.13 | -17.27 |
| Ca5 | -100.444 | -0.40 | -16.33 | -22.01 |
| Ca6 | -100.623 | -0.22 | -14.40 | -19.45 |
| Ca7 | -100.481 | -0.36 | -14.86 | -19.92 |
| Ca8 | -101.064 | +0.22 | -14.18 | -18.76 |
| Ca9 | -101.599 | +0.76 | -13.13 | -17.27 |
| Ca10 | -100.424 | -0.42 | -16.31 | -22.00 |
| Mg1 | -41.587 | -0.02 | -17.46 | -21.64 |
| Mg2 | -41.351 | -0.26 | -17.94 | -22.14 |
| Mg3 | -41.856 | +0.25 | -17.00 | -21.19 |
| Mg4 | -41.705 | +0.09 | -17.36 | -21.60 |
| Mg5 | -41.532 | -0.08 | -17.60 | -21.93 |
| Mg6 | -41.287 | -0.32 | -18.10 | -22.46 |
| Mg7 | -41.857 | +0.25 | -16.99 | -21.17 |
| Mg8 | -41.705 | +0.10 | -17.34 | -21.59 |
| H1 | -31.322 | -0.56 | +7.48 | +10.20 |
| H2 | -31.376 | -0.51 | +9.38 | +12.25 |
| H3 | -32.531 | +0.65 | +11.55 | +14.55 |
| H4 | -32.472 | +0.59 | +11.37 | +14.42 |
| H5 | -31.515 | -0.37 | +8.03 | +10.79 |
| H6 | -30.512 | -1.37 | +6.29 | +8.25 |
| H7 | -32.023 | +0.14 | +10.46 | +13.44 |
| H8 | -32.549 | +0.66 | +11.59 | +14.61 |
| H9 | -32.475 | +0.59 | +11.37 | +14.42 |
| H10 | -32.354 | +0.47 | +11.27 | +14.40 |
| H11 | -32.139 | +0.26 | +10.67 | +13.78 |
| H12 | -32.188 | +0.30 | +9.81 | +13.10 |
| H13 | -31.947 | +0.06 | +11.19 | +13.93 |
| H14 | -30.562 | -1.32 | +6.40 | +8.39 |
| H15 | -32.234 | +0.35 | +11.07 | +14.07 |
| H16 | -31.237 | -0.65 | +9.22 | +11.99 |
| H17 | -32.542 | +0.66 | +11.58 | +14.59 |
| H18 | -32.451 | +0.57 | +11.33 | +14.35 |
| H19 | -30.562 | -1.32 | +6.41 | +8.39 |
| H20 | -32.023 | +0.14 | +10.46 | +13.44 |
| H21 | -32.552 | +0.67 | +11.58 | +14.60 |
| H22 | -32.478 | +0.59 | +11.38 | +14.43 |
| H23 | -32.096 | +0.21 | +10.81 | +13.65 |
| H24 | -31.893 | +0.01 | +10.20 | +13.03 |
| H25 | -32.167 | +0.28 | +9.74 | +13.02 |
| H26 | -31.802 | -0.08 | +11.00 | +13.63 |
| H27 | -30.512 | -1.37 | +6.29 | +8.25 |
| H28 | -32.234 | +0.35 | +11.07 | +14.06 |
| S1 | -141.113 | +0.30 | +13.35 | +17.58 |
| S2 | -140.444 | -0.37 | +10.61 | +14.43 |
| S3 | -140.579 | -0.23 | +10.99 | +14.82 |
| S4 | -141.115 | +0.30 | +13.35 | +17.59 |

The Madelung potentials are Ewald sums over point charges at the other nuclei. A higher one binds electrons more tightly, but it leaves out the atom's own charge and the shapes of its neighbours, so it need not follow small shifts. Their energy, E = ½ Σ qV, is -7.33 eV per atom with the Bader charges and -12.24 with the nominal ones.

## Thermal expansion and heat capacity of polymorph S152

The phonons here are calculated in the learned interatomic potential that was used for the structure search.

A harmonic crystal doesn't expand. A real one does because its frequencies change with strain, so that straining it can lower the phonons' free energy at the cost of some elastic energy. Two routes are taken. The first expands to first order about the static structure, which gives every direction. The second finds the least of the free energy over several volumes, which also gives the bulk modulus against temperature, but it keeps the static shape of the cell at each volume. Neither includes the change of frequency that the phonons' own amplitudes bring.

### Polymorph S152

The structure (P1, 50 atoms) was taken from DFT and relaxed again in the learned potential, since phonons need a structure at rest in the forces that are used. Its volume went from 13.716 to 13.593 Å³ per atom, a change of −0.9%, and the furthest that an atom moved within the cell was 0.335 Å. The conventional cell is then a = 3.697, b = 7.401 and c = 24.922 Å, with α = 85.7°, β = 88.0° and γ = 90.0°.

The force constants come from moving each of the 50 atoms of the primitive cell by ±0.02 Å along three axes, in a supercell of 3250 atoms whose shortest repeat is 37.3 Å. On a mesh of 16×8×2 wave vectors, which avoids Γ, the frequencies reach 56.15 THz and average 18.50 THz. As interpolated, the lowest is imaginary, at 1.26i THz, and the 0.08% of the modes that are imaginary or under 0.1 THz are left out of every sum.

The softest interpolated modes were calculated again in supercells that hold their wave vectors, which are given in the conventional cell's reciprocal axes.

| q | Atoms in the supercell | Lowest mode as interpolated (THz) | Calculated directly (THz) |
| --- | --- | --- | --- |
| (1/2, 0, 0) | 100 | 1.37i | 1.20i |

The mesh's modes are spread as follows, per atom of the crystal. Each mode is divided among the elements by their shares of its kinetic energy.

| Frequency (THz) | All | H | Mg | S | Ca |
| --- | --- | --- | --- | --- | --- |
| 0.00 to 1.87 | 0.0198 | 0.0013 | 0.0037 | 0.0029 | 0.0119 |
| 1.87 to 3.74 | 0.1987 | 0.0060 | 0.0328 | 0.0243 | 0.1356 |
| 3.74 to 5.62 | 0.3464 | 0.0081 | 0.0836 | 0.0372 | 0.2175 |
| 5.62 to 7.49 | 0.3558 | 0.0126 | 0.1570 | 0.0624 | 0.1238 |
| 7.49 to 9.36 | 0.3234 | 0.0147 | 0.1371 | 0.0843 | 0.0874 |
| 9.36 to 11.23 | 0.0864 | 0.0108 | 0.0377 | 0.0252 | 0.0127 |
| 11.23 to 13.10 | 0.0897 | 0.0800 | 0.0075 | 0.0009 | 0.0012 |
| 13.10 to 14.97 | 0.0623 | 0.0565 | 0.0033 | 0.0008 | 0.0017 |
| 14.97 to 16.85 | 0.0720 | 0.0676 | 0.0026 | 0.0005 | 0.0014 |
| 16.85 to 18.72 | 0.0892 | 0.0850 | 0.0029 | 0.0002 | 0.0011 |
| 18.72 to 20.59 | 0.1262 | 0.1228 | 0.0023 | 0.0002 | 0.0010 |
| 20.59 to 22.46 | 0.1031 | 0.1010 | 0.0015 | 0.0002 | 0.0004 |
| 22.46 to 24.33 | 0.1172 | 0.1160 | 0.0008 | 0.0001 | 0.0003 |
| 24.33 to 26.20 | 0.1375 | 0.1363 | 0.0007 | 0.0002 | 0.0003 |
| 26.20 to 28.08 | 0.1742 | 0.1721 | 0.0013 | 0.0002 | 0.0006 |
| 28.08 to 29.95 | 0.1223 | 0.1212 | 0.0009 | 0.0000 | 0.0003 |
| 29.95 to 31.82 | 0.0714 | 0.0702 | 0.0009 | 0.0000 | 0.0003 |
| 31.82 to 33.69 | 0.0634 | 0.0629 | 0.0001 | 0.0000 | 0.0004 |
| 33.69 to 35.56 | 0.0288 | 0.0286 | 0.0000 | 0.0000 | 0.0001 |
| 35.56 to 37.43 | 0.0138 | 0.0137 | 0.0000 | 0.0000 | 0.0000 |
| 37.43 to 39.31 | 0.0250 | 0.0249 | 0.0001 | 0.0000 | 0.0000 |
| 39.31 to 41.18 | 0.0506 | 0.0503 | 0.0003 | 0.0000 | 0.0000 |
| 41.18 to 43.05 | 0.0870 | 0.0861 | 0.0009 | 0.0000 | 0.0000 |
| 43.05 to 44.92 | 0.0791 | 0.0782 | 0.0008 | 0.0000 | 0.0001 |
| 44.92 to 46.79 | 0.0702 | 0.0696 | 0.0005 | 0.0000 | 0.0000 |
| 46.79 to 48.66 | 0.0391 | 0.0387 | 0.0003 | 0.0000 | 0.0001 |
| 48.66 to 50.54 | 0.0047 | 0.0046 | 0.0001 | 0.0000 | 0.0000 |
| 52.41 to 54.28 | 0.0200 | 0.0197 | 0.0003 | 0.0000 | 0.0000 |
| 54.28 to 56.15 | 0.0200 | 0.0197 | 0.0003 | 0.0000 | 0.0000 |

#### Heat capacity and entropy

With x = hν/kT, a mode adds k·x²eˣ/(eˣ − 1)² to the heat capacity, k[x/(eˣ − 1) − ln(1 − e⁻ˣ)] to the entropy, and hν/2 + kT ln(1 − e⁻ˣ) to the free energy. These are averaged over the mesh, and given per atom. The mean square frequency is 530.12 THz², which corresponds to a Debye temperature of (h/k)·√(5⟨ν²⟩/3) = 1427 K.

| T (K) | Free energy (meV) | Energy (meV) | Entropy (k) | Cv (k) | Cv (J/(g K)) |
| --- | --- | --- | --- | --- | --- |
| 0 | 114.74 | 114.74 | 0.0000 | 0.0000 | 0.0000 |
| 30 | 114.73 | 114.79 | 0.0224 | 0.0676 | 0.0374 |
| 40 | 114.70 | 114.88 | 0.0516 | 0.1427 | 0.0789 |
| 50 | 114.64 | 115.04 | 0.0931 | 0.2357 | 0.1303 |
| 75 | 114.29 | 115.82 | 0.2365 | 0.4879 | 0.2698 |
| 100 | 113.60 | 117.12 | 0.4086 | 0.7125 | 0.3941 |
| 125 | 112.53 | 118.86 | 0.5881 | 0.8969 | 0.4960 |
| 150 | 111.07 | 120.96 | 0.7656 | 1.0512 | 0.5814 |
| 200 | 107.03 | 126.06 | 1.1044 | 1.3078 | 0.7233 |
| 250 | 101.58 | 132.18 | 1.4201 | 1.5245 | 0.8431 |
| 300 | 94.82 | 139.16 | 1.7151 | 1.7128 | 0.9473 |
| 350 | 86.83 | 146.90 | 1.9917 | 1.8761 | 1.0376 |
| 400 | 77.68 | 155.30 | 2.2516 | 2.0170 | 1.1155 |
| 450 | 67.45 | 164.25 | 2.4963 | 2.1377 | 1.1823 |
| 500 | 56.19 | 173.69 | 2.7271 | 2.2410 | 1.2394 |
| 600 | 30.83 | 193.74 | 3.1509 | 2.4046 | 1.3299 |
| 700 | 2.01 | 215.01 | 3.5310 | 2.5248 | 1.3963 |
| 800 | −29.92 | 237.17 | 3.8743 | 2.6142 | 1.4458 |
| 900 | −64.67 | 260.00 | 4.1863 | 2.6818 | 1.4832 |
| 1000 | −101.99 | 283.34 | 4.4716 | 2.7337 | 1.5119 |

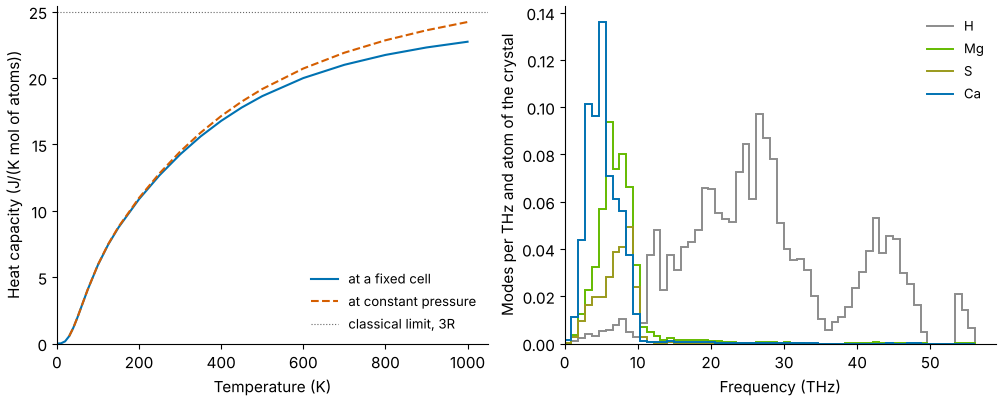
The lattice's heat capacity in S152 (left), and the density of the phonons from which it comes, divided among the elements by their shares of each mode's kinetic energy (right).

#### Stiffness

The cell was strained by ±0.6% in each of the six Voigt directions, with shears as engineering strains, and its atoms were relaxed each time. x, y and z are the Cartesian axes in which the conventional cell's unit vectors are a = (1.000, 0.000, 0.013), b = (0.000, 1.000, −0.002), c = (0.022, 0.077, 0.997). Stresses are in GPa, and positive in tension.

| Strain | xx | yy | zz | yz | xz | xy | Energy (meV/atom) | Largest shift (Å) |
| --- | --- | --- | --- | --- | --- | --- | --- | --- |
| +xx | 0.563 | 0.091 | 0.144 | 0.000 | 0.055 | 0.000 | 0.147 | 0.034 |
| −xx | −0.629 | −0.103 | −0.175 | 0.000 | −0.019 | 0.000 | 0.158 | 0.017 |
| +yy | 0.096 | 0.552 | 0.173 | 0.000 | 0.015 | 0.000 | 0.142 | 0.013 |
| −yy | −0.102 | −0.572 | −0.180 | 0.000 | −0.014 | 0.000 | 0.145 | 0.013 |
| +zz | 0.151 | 0.171 | 0.489 | 0.000 | 0.031 | 0.000 | 0.126 | 0.022 |
| −zz | −0.172 | −0.180 | −0.513 | 0.000 | −0.018 | 0.000 | 0.130 | 0.017 |
| +yz | −0.002 | 0.000 | −0.001 | 0.112 | 0.002 | −0.004 | 0.029 | 0.021 |
| −yz | −0.002 | 0.001 | −0.001 | −0.112 | 0.002 | 0.004 | 0.029 | 0.021 |
| +xz | 0.021 | 0.012 | 0.017 | 0.000 | 0.144 | 0.000 | 0.036 | 0.019 |
| −xz | −0.051 | −0.019 | −0.036 | 0.000 | −0.118 | 0.000 | 0.032 | 0.021 |
| +xy | −0.002 | −0.001 | −0.001 | −0.004 | 0.000 | 0.254 | 0.065 | 0.005 |
| −xy | −0.002 | −0.001 | −0.001 | 0.004 | 0.000 | −0.254 | 0.065 | 0.005 |

Each column of the stiffness is the difference between two such stresses over 0.012. So C₁₁ = (0.563 − (−0.629))/0.012 = 99.3 GPa. Making the matrix symmetric and giving it the relaxed structure's symmetry changes no entry by more than 0.2 GPa.

| C (GPa) | xx | yy | zz | yz | xz | xy |
| --- | --- | --- | --- | --- | --- | --- |
| xx | 99.3 | 16.3 | 26.8 | 0.0 | 6.1 | 0.0 |
| yy | 16.3 | 93.6 | 29.3 | −0.1 | 2.5 | 0.0 |
| zz | 26.8 | 29.3 | 83.5 | 0.0 | 4.2 | 0.0 |
| yz | 0.0 | −0.1 | 0.0 | 18.7 | 0.0 | −0.7 |
| xz | 6.1 | 2.5 | 4.2 | 0.0 | 21.9 | 0.0 |
| xy | 0.0 | 0.0 | 0.0 | −0.7 | 0.0 | 42.3 |

Its least eigenvalue is 18.7 GPa, so it resists every strain. Its inverse is the compliance S, and one over the sum of S's upper left nine entries is the static bulk modulus under even pressure, 46.0 GPa.

#### Grüneisen parameters

The force constants were calculated again in each of the twelve strained cells. A mode with eigenvector e and angular frequency ω then has γᵢ = −⟨e|∂D/∂εᵢ|e⟩/(2ω²) = −∂ln ω/∂εᵢ, where D is the dynamical matrix, and its volume parameter is the mean of γ along x, y and z. The optical modes at Γ are these. Modes within 0.005 THz share their mean. No separate long-range electric term is added to the phonons, so the splitting of longitudinal from transverse optical modes is missing at Γ and rough near it.

| Mode | THz | Mostly | γ xx | γ yy | γ zz | γ volume |
| --- | --- | --- | --- | --- | --- | --- |
| 4 | 0.97 | Ca 56% | 2.15 | −0.80 | 0.20 | 0.52 |
| 5 | 1.06 | Ca 56% | 28.43 | 6.80 | 15.30 | 16.84 |
| 6 | 1.61 | Ca 52% | 0.33 | 0.86 | 0.80 | 0.66 |
| 7 | 1.68 | Ca 54% | −0.13 | −0.42 | 0.96 | 0.14 |
| 8 | 1.90 | Ca 55% | 0.79 | −0.03 | 0.23 | 0.33 |
| 9 | 1.99 | Ca 54% | 9.65 | 2.43 | 6.11 | 6.06 |
| 10 | 2.26 | Ca 81% | −1.77 | −3.14 | −3.62 | −2.84 |
| 11 | 2.44 | Ca 60% | 0.86 | 0.30 | 2.22 | 1.13 |
| 12 | 3.06 | Ca 48% | 0.94 | 0.41 | 2.82 | 1.39 |
| 13 | 3.28 | Ca 87% | 1.20 | 1.27 | 0.78 | 1.09 |
| 14 | 3.44 | Ca 88% | −0.04 | 7.67 | −1.36 | 2.09 |
| 15 | 3.78 | Ca 84% | 3.37 | 1.41 | 2.09 | 2.29 |
| 16 | 3.92 | S 46% | −0.97 | −0.01 | −0.19 | −0.39 |
| 17 | 4.05 | Ca 100% | 4.22 | 0.02 | 2.20 | 2.15 |
| 18 | 4.25 | Ca 45% | 0.41 | 0.71 | 2.70 | 1.27 |
| 19 | 4.42 | Ca 73% | 0.18 | 1.80 | 0.41 | 0.79 |
| 20 | 4.46 | Ca 85% | 2.57 | 1.47 | 1.54 | 1.86 |
| 21 | 4.52 | Ca 57% | 1.05 | 0.68 | 2.23 | 1.32 |
| 22 | 4.67 | Ca 79% | 0.56 | 1.70 | 0.94 | 1.07 |
| 23 | 4.80 | Ca 57% | 0.87 | 0.46 | 1.85 | 1.06 |
| 24 | 4.88 | Ca 51% | 0.93 | 6.04 | 1.62 | 2.86 |
| 25 | 4.90 | Ca 51% | 5.94 | 0.66 | 1.94 | 2.85 |
| 26 | 5.00 | Ca 100% | 2.15 | 1.51 | 1.29 | 1.65 |
| 27 | 5.05 | Ca 100% | 2.19 | 1.57 | 1.23 | 1.67 |
| 28 | 5.10 | Ca 63% | 0.90 | 1.48 | 1.38 | 1.25 |
| 29 | 5.11 | Ca 67% | 0.93 | 1.84 | 1.25 | 1.34 |
| 30 | 5.27 | Mg 94% | 1.46 | 0.30 | 0.68 | 0.81 |
| 31 | 5.28 | Mg 93% | −0.07 | 1.24 | 1.08 | 0.75 |
| 32 | 5.29 | Mg 92% | 1.33 | −0.20 | 1.14 | 0.76 |
| 33 | 5.40 | Ca 63% | 1.66 | 1.25 | 1.57 | 1.49 |
| 34 | 5.52 | Mg 61% | 0.13 | 1.81 | 2.04 | 1.33 |
| 35 | 5.53 | Mg 79% | 1.66 | 0.19 | 1.30 | 1.05 |
| 36 | 5.55 | Mg 59% | 0.84 | 0.82 | 2.23 | 1.30 |
| 37 | 5.63 | Mg 64% | −0.05 | 1.65 | 1.60 | 1.07 |
| 38 | 5.70 | Mg 55% | 2.59 | 0.52 | 2.86 | 1.99 |
| 39 | 5.89 | Mg 79% | 0.93 | −0.13 | 1.57 | 0.79 |
| 40 | 6.04 | Mg 91% | 1.13 | −0.18 | 0.63 | 0.53 |
| 41 | 6.16 | Mg 54% | 0.59 | 0.46 | 1.44 | 0.83 |
| 42 | 6.52 | Ca 72% | 0.34 | 2.00 | 1.55 | 1.30 |
| 43 | 6.71 | Mg 39% | 0.38 | 0.70 | 1.80 | 0.96 |
| 44 | 6.72 | S 72% | 0.51 | 1.15 | 1.23 | 0.96 |
| 45 | 6.88 | Ca 63% | 3.31 | 1.34 | 2.35 | 2.33 |
| 46 | 6.97 | Ca 42% | 0.15 | 1.47 | 1.51 | 1.04 |
| 47 | 7.22 | S 58% | 1.00 | 1.09 | 2.29 | 1.46 |
| 48 | 7.41 | Mg 57% | −0.01 | 0.56 | 0.10 | 0.21 |
| 49 | 7.60 | Ca 57% | 2.19 | 0.69 | 2.47 | 1.79 |
| 50 | 7.66 | S 51% | 1.53 | 2.32 | 0.63 | 1.49 |
| 51 | 7.81 | S 73% | 2.01 | 2.04 | 0.91 | 1.65 |
| 52 | 7.84 | S 59% | 1.78 | 2.01 | 0.63 | 1.47 |
| 53 | 7.84 | S 69% | 1.78 | 2.01 | 0.63 | 1.47 |
| 54 | 8.08 | Ca 46% | 0.84 | 1.43 | 1.00 | 1.09 |
| 55 | 8.21 | Ca 57% | 0.74 | 1.72 | 1.14 | 1.20 |
| 56 | 8.33 | Mg 79% | 0.10 | 2.98 | 0.44 | 1.17 |
| 57 | 8.46 | Ca 75% | 0.65 | 1.73 | 1.05 | 1.14 |
| 58 | 8.62 | S 55% | 1.07 | 1.79 | 1.26 | 1.37 |
| 59 | 8.71 | S 51% | 1.80 | 1.21 | 1.30 | 1.44 |
| 60 | 8.78 | Mg 53% | 0.67 | 2.31 | 0.93 | 1.30 |
| 61 | 8.93 | Ca 75% | 1.08 | 1.71 | 0.73 | 1.17 |
| 62 | 9.14 | S 57% | 0.65 | 1.87 | 0.61 | 1.04 |
| 63 | 9.18 | Mg 81% | 0.66 | 0.75 | 2.45 | 1.29 |
| 64 | 9.49 | Mg 81% | 1.01 | 0.99 | 2.37 | 1.46 |
| 65 | 10.15 | Mg 66% | 0.53 | 0.93 | 2.45 | 1.30 |
| 66 | 11.06 | Mg 56% | 1.47 | 1.04 | 2.45 | 1.66 |
| 67 | 11.45 | H 91% | −0.89 | −0.82 | −3.35 | −1.69 |
| 68 | 11.47 | H 82% | −0.14 | 0.69 | −2.48 | −0.64 |
| 69 | 12.21 | H 98% | −1.17 | −1.90 | −3.33 | −2.14 |
| 70 | 12.24 | H 98% | 1.49 | −1.40 | −0.64 | −0.19 |
| 71 | 12.61 | H 98% | −1.36 | −1.59 | −2.84 | −1.93 |
| 72 | 13.26 | H 84% | 5.12 | 1.34 | 4.26 | 3.57 |
| 73 | 14.40 | H 94% | 1.27 | 3.94 | 0.03 | 1.75 |
| 74 | 15.47 | H 91% | 0.84 | 1.52 | −0.84 | 0.50 |
| 75 | 15.60 | H 92% | 14.49 | 3.77 | 10.88 | 9.71 |
| 76 | 16.21 | H 96% | 0.71 | 1.56 | −0.29 | 0.66 |
| 77 | 17.83 | H 92% | −0.18 | 4.28 | 0.24 | 1.45 |
| 78 | 17.86 | H 92% | 4.18 | −0.04 | 0.57 | 1.57 |
| 79 | 18.73 | H 97% | 3.70 | 1.49 | 0.73 | 1.97 |
| 80 | 19.06 | H 97% | 0.61 | 2.85 | 0.24 | 1.23 |
| 81 | 19.31 | H 98% | 0.46 | 2.82 | 0.34 | 1.21 |
| 82 | 19.37 | H 98% | 3.29 | 1.21 | 0.70 | 1.73 |
| 83 | 20.43 | H 98% | 3.89 | 0.72 | 0.02 | 1.54 |
| 84 | 20.64 | H 95% | −0.12 | 1.04 | 2.29 | 1.07 |
| 85 | 20.78 | H 96% | 1.18 | 1.44 | 0.29 | 0.97 |
| 86 | 21.49 | H 100% | 2.32 | 1.17 | 0.85 | 1.45 |
| 87 | 21.83 | H 100% | 2.38 | −0.33 | 0.59 | 0.88 |
| 88 | 21.84 | H 98% | 2.32 | −0.33 | 1.04 | 1.01 |
| 89 | 21.94 | H 98% | −0.36 | 2.68 | 0.83 | 1.05 |
| 90 | 22.05 | H 99% | 2.63 | −0.56 | 0.88 | 0.99 |
| 91 | 22.12 | H 98% | 1.74 | −0.31 | 1.18 | 0.87 |
| 92 | 22.17 | H 97% | 0.75 | 0.62 | 1.98 | 1.12 |
| 93 | 22.35 | H 99% | −0.38 | 2.38 | 0.77 | 0.93 |
| 94 | 22.39 | H 97% | −0.08 | 1.75 | 0.73 | 0.80 |
| 95 | 22.42 | H 99% | 2.39 | −0.43 | 0.86 | 0.94 |
| 96 | 22.47 | H 98% | 0.27 | 1.02 | 1.79 | 1.02 |
| 97 | 22.57 | H 98% | −0.25 | 1.67 | 0.88 | 0.77 |
| 98 | 22.61 | H 97% | −0.23 | 1.71 | 0.61 | 0.70 |
| 99 | 23.18 | H 100% | 2.03 | −0.39 | 0.67 | 0.77 |
| 100 | 23.39 | H 99% | 1.88 | 0.70 | 0.73 | 1.10 |
| 101 | 23.51 | H 100% | 1.82 | −0.08 | 0.71 | 0.82 |
| 102 | 23.70 | H 100% | 1.42 | −0.13 | 0.56 | 0.62 |
| 103 | 23.73 | H 100% | 0.84 | 0.70 | 1.08 | 0.87 |
| 104 | 24.14 | H 100% | 0.29 | 0.59 | 1.11 | 0.66 |
| 105 | 24.45 | H 100% | 0.19 | 0.56 | 1.12 | 0.63 |
| 106 | 24.55 | H 100% | 0.59 | 0.64 | 0.88 | 0.71 |
| 107 | 25.06 | H 100% | 1.45 | 1.06 | 0.78 | 1.10 |
| 108 | 25.45 | H 100% | 1.34 | 0.95 | 0.74 | 1.01 |
| 109 | 25.51 | H 98% | 0.50 | 0.49 | 0.78 | 0.59 |
| 110 | 25.94 | H 98% | 0.32 | 0.45 | 0.53 | 0.44 |
| 111 | 26.34 | H 99% | 0.64 | 0.90 | 0.69 | 0.74 |
| 112 | 26.51 | H 99% | 0.55 | 0.96 | 0.35 | 0.62 |
| 113 | 26.64 | H 98% | 0.46 | 0.97 | 0.71 | 0.71 |
| 114 | 26.68 | H 98% | 0.21 | 0.91 | 0.69 | 0.60 |
| 115 | 27.16 | H 99% | 0.21 | 1.38 | 0.37 | 0.66 |
| 116 | 27.32 | H 99% | 0.57 | 0.59 | 1.06 | 0.74 |
| 117 | 27.38 | H 99% | 0.02 | 1.13 | 0.66 | 0.61 |
| 118 | 27.98 | H 99% | 0.10 | 0.83 | 0.73 | 0.55 |
| 119 | 28.14 | H 99% | 0.22 | 0.79 | 0.62 | 0.54 |
| 120 | 28.44 | H 98% | 1.04 | 0.43 | 1.24 | 0.90 |
| 121 | 30.74 | H 97% | 0.71 | 0.56 | 0.15 | 0.47 |
| 122 | 31.06 | H 99% | 0.79 | 0.35 | 1.74 | 0.96 |
| 123 | 31.17 | H 98% | 0.46 | 0.81 | 0.35 | 0.54 |
| 124 | 31.20 | H 97% | 0.55 | 0.64 | 0.25 | 0.48 |
| 125 | 31.49 | H 96% | 1.12 | 0.71 | 0.79 | 0.88 |
| 126 | 31.88 | H 99% | 0.61 | 0.36 | 1.62 | 0.86 |
| 127 | 33.63 | H 99% | 0.69 | 0.49 | 1.28 | 0.82 |
| 128 | 34.16 | H 100% | 0.37 | 0.35 | 2.33 | 1.02 |
| 129 | 35.46 | H 99% | 0.74 | 0.33 | 0.92 | 0.66 |
| 130 | 38.46 | H 99% | −0.13 | −0.16 | 2.65 | 0.78 |
| 131 | 40.73 | H 99% | 2.72 | 0.05 | 0.70 | 1.15 |
| 132 | 41.52 | H 99% | 2.65 | −0.05 | 0.65 | 1.09 |
| 133 | 41.96 | H 99% | −0.02 | 2.71 | 0.78 | 1.16 |
| 134 | 42.49 | H 99% | 3.16 | −0.01 | 0.65 | 1.26 |
| 135 | 42.70 | H 99% | 0.23 | 2.41 | 0.72 | 1.12 |
| 136 | 42.71 | H 99% | 0.51 | 2.01 | 0.82 | 1.11 |
| 137 | 42.74 | H 99% | 0.12 | 2.84 | 0.58 | 1.18 |
| 138 | 42.83 | H 99% | 2.14 | 0.75 | 0.94 | 1.28 |
| 139 | 42.90 | H 99% | 2.94 | −0.02 | 0.52 | 1.15 |
| 140 | 43.07 | H 99% | 2.91 | 0.00 | 0.53 | 1.15 |
| 141 | 43.18 | H 99% | 0.02 | 2.72 | 0.47 | 1.07 |
| 142 | 43.34 | H 99% | 2.81 | −0.01 | 0.54 | 1.11 |
| 143 | 43.37 | H 98% | 2.83 | −0.07 | 0.72 | 1.16 |
| 144 | 43.55 | H 100% | −0.01 | 2.49 | 0.74 | 1.07 |
| 145 | 44.83 | H 100% | 0.02 | 2.45 | 0.49 | 0.99 |
| 146 | 44.99 | H 100% | −0.10 | 2.15 | 0.74 | 0.93 |
| 147 | 47.43 | H 99% | 0.12 | 0.51 | 1.87 | 0.84 |
| 148 | 49.46 | H 98% | 0.04 | 0.58 | 1.86 | 0.83 |
| 149 | 54.11 | H 99% | 0.70 | 0.77 | 2.34 | 1.27 |
| 150 | 56.25 | H 98% | 0.86 | 0.82 | 2.34 | 1.34 |

Over the whole mesh, with the branches numbered by frequency at each wave vector:

| Branch | Range (THz) | Mean γ | Its standard deviation | Heat capacity at 300 K (k) | Mostly |
| --- | --- | --- | --- | --- | --- |
| 1 | 1.26i to 2.67 | 5.93 | 19.56 | 0.900 | Ca 67% |
| 2 | 0.70i to 2.77 | 1.16 | 3.96 | 0.958 | Ca 65% |
| 3 | 0.94 to 3.16 | 1.34 | 1.85 | 0.986 | Ca 67% |
| 4 | 1.03 to 3.28 | 1.16 | 1.01 | 0.984 | Ca 68% |
| 5 | 1.16 to 3.47 | 1.10 | 1.30 | 0.981 | Ca 73% |
| 6 | 1.66 to 3.56 | 1.25 | 0.90 | 0.980 | Ca 72% |
| 7 | 1.78 to 3.90 | 1.37 | 0.82 | 0.979 | Ca 69% |
| 8 | 1.97 to 4.00 | 1.05 | 0.58 | 0.977 | Ca 63% |
| 9 | 2.04 to 4.28 | 1.02 | 0.87 | 0.974 | Ca 67% |
| 10 | 2.22 to 4.39 | 1.11 | 0.54 | 0.972 | Ca 60% |
| 11 | 2.27 to 4.44 | 1.09 | 0.47 | 0.971 | Ca 65% |
| 12 | 3.26 to 4.56 | 1.09 | 0.41 | 0.969 | Ca 66% |
| 13 | 3.34 to 4.71 | 1.14 | 0.31 | 0.967 | Ca 68% |
| 14 | 3.44 to 4.75 | 0.99 | 0.44 | 0.965 | Ca 62% |
| 15 | 3.64 to 4.77 | 0.98 | 0.42 | 0.963 | Ca 60% |
| 16 | 3.69 to 4.90 | 0.95 | 0.38 | 0.961 | Ca 61% |
| 17 | 3.84 to 4.97 | 1.13 | 0.27 | 0.959 | Ca 69% |
| 18 | 3.89 to 5.07 | 1.23 | 0.16 | 0.957 | Ca 67% |
| 19 | 3.97 to 5.15 | 1.24 | 0.20 | 0.955 | Ca 68% |
| 20 | 4.08 to 5.18 | 1.23 | 0.23 | 0.953 | Ca 72% |
| 21 | 4.28 to 5.23 | 1.18 | 0.24 | 0.952 | Ca 71% |
| 22 | 4.32 to 5.36 | 1.15 | 0.25 | 0.950 | Ca 65% |
| 23 | 4.51 to 5.45 | 1.06 | 0.18 | 0.948 | Ca 63% |
| 24 | 4.61 to 5.52 | 1.24 | 0.48 | 0.945 | Ca 63% |
| 25 | 4.68 to 5.62 | 1.19 | 0.19 | 0.944 | Ca 67% |
| 26 | 4.84 to 5.70 | 1.27 | 0.33 | 0.941 | Ca 67% |
| 27 | 4.94 to 5.78 | 1.28 | 0.39 | 0.940 | Ca 64% |
| 28 | 5.05 to 5.85 | 1.36 | 0.32 | 0.938 | Ca 63% |
| 29 | 5.13 to 6.14 | 1.28 | 0.33 | 0.934 | Ca 44% |
| 30 | 5.25 to 6.33 | 1.17 | 0.23 | 0.932 | Ca 44% |
| 31 | 5.32 to 6.46 | 1.07 | 0.29 | 0.929 | Mg 52% |
| 32 | 5.33 to 6.61 | 1.09 | 0.22 | 0.927 | Mg 54% |
| 33 | 5.37 to 6.65 | 1.10 | 0.22 | 0.925 | Mg 54% |
| 34 | 5.55 to 6.75 | 1.02 | 0.19 | 0.924 | Mg 58% |
| 35 | 5.58 to 6.81 | 1.07 | 0.20 | 0.921 | Mg 50% |
| 36 | 5.62 to 6.85 | 1.11 | 0.21 | 0.919 | Mg 48% |
| 37 | 5.66 to 6.97 | 1.19 | 0.17 | 0.917 | Mg 47% |
| 38 | 5.83 to 7.05 | 1.22 | 0.16 | 0.914 | Mg 42% |
| 39 | 5.92 to 7.09 | 1.15 | 0.18 | 0.911 | Mg 43% |
| 40 | 6.03 to 7.21 | 1.05 | 0.25 | 0.909 | Mg 48% |
| 41 | 6.09 to 7.30 | 1.01 | 0.22 | 0.906 | Mg 45% |
| 42 | 6.28 to 7.43 | 1.15 | 0.18 | 0.903 | Mg 43% |
| 43 | 6.54 to 7.54 | 1.07 | 0.29 | 0.900 | Mg 44% |
| 44 | 6.66 to 7.65 | 0.89 | 0.30 | 0.897 | Mg 44% |
| 45 | 6.72 to 7.84 | 1.02 | 0.21 | 0.893 | Mg 41% |
| 46 | 6.77 to 7.95 | 1.11 | 0.25 | 0.890 | Mg 40% |
| 47 | 6.96 to 8.09 | 1.00 | 0.22 | 0.888 | Mg 42% |
| 48 | 7.10 to 8.21 | 0.98 | 0.21 | 0.884 | Mg 49% |
| 49 | 7.20 to 8.34 | 1.05 | 0.33 | 0.881 | Mg 52% |
| 50 | 7.26 to 8.39 | 1.22 | 0.18 | 0.878 | Mg 47% |
| 51 | 7.48 to 8.44 | 1.24 | 0.20 | 0.875 | Mg 49% |
| 52 | 7.60 to 8.51 | 1.25 | 0.19 | 0.872 | Mg 45% |
| 53 | 7.80 to 8.56 | 1.25 | 0.15 | 0.870 | Mg 37% |
| 54 | 7.84 to 8.66 | 1.22 | 0.13 | 0.867 | Mg 39% |
| 55 | 7.89 to 8.74 | 1.20 | 0.11 | 0.864 | Mg 50% |
| 56 | 8.18 to 8.93 | 1.18 | 0.10 | 0.860 | Mg 43% |
| 57 | 8.21 to 9.04 | 1.30 | 0.14 | 0.855 | S 40% |
| 58 | 8.28 to 9.09 | 1.34 | 0.12 | 0.853 | S 42% |
| 59 | 8.45 to 9.10 | 1.34 | 0.12 | 0.850 | S 41% |
| 60 | 8.62 to 9.29 | 1.22 | 0.13 | 0.847 | Mg 41% |
| 61 | 8.89 to 9.34 | 1.26 | 0.07 | 0.840 | Mg 66% |
| 62 | 9.10 to 9.52 | 1.28 | 0.07 | 0.835 | Mg 42% |
| 63 | 9.22 to 9.70 | 1.30 | 0.09 | 0.831 | S 38% |
| 64 | 9.27 to 9.84 | 1.26 | 0.12 | 0.827 | S 49% |
| 65 | 9.70 to 10.22 | 1.18 | 0.06 | 0.808 | Mg 68% |
| 66 | 9.96 to 10.95 | 1.17 | 0.13 | 0.802 | Mg 63% |
| 67 | 10.16 to 11.78 | −0.38 | 1.29 | 0.775 | H 76% |
| 68 | 11.03 to 12.33 | −0.94 | 0.92 | 0.753 | H 83% |
| 69 | 11.43 to 12.63 | −1.31 | 0.71 | 0.734 | H 89% |
| 70 | 11.76 to 13.07 | −0.91 | 0.77 | 0.725 | H 92% |
| 71 | 11.88 to 13.50 | −0.44 | 1.07 | 0.712 | H 91% |
| 72 | 11.99 to 14.44 | 0.75 | 0.99 | 0.687 | H 88% |
| 73 | 12.24 to 14.79 | 0.75 | 0.56 | 0.661 | H 92% |
| 74 | 12.95 to 15.32 | 1.16 | 1.18 | 0.645 | H 92% |
| 75 | 13.23 to 16.87 | 1.22 | 0.40 | 0.621 | H 94% |
| 76 | 14.12 to 17.43 | 1.21 | 0.41 | 0.604 | H 94% |
| 77 | 14.70 to 18.01 | 1.44 | 0.32 | 0.578 | H 94% |
| 78 | 15.66 to 18.72 | 1.21 | 0.24 | 0.555 | H 96% |
| 79 | 16.17 to 19.01 | 1.31 | 0.21 | 0.541 | H 95% |
| 80 | 16.59 to 19.30 | 1.31 | 0.25 | 0.534 | H 95% |
| 81 | 16.71 to 19.65 | 1.14 | 0.34 | 0.527 | H 94% |
| 82 | 16.95 to 20.02 | 1.27 | 0.26 | 0.514 | H 95% |
| 83 | 17.10 to 20.59 | 1.14 | 0.20 | 0.501 | H 96% |
| 84 | 17.62 to 20.92 | 1.12 | 0.14 | 0.482 | H 96% |
| 85 | 17.93 to 21.08 | 1.16 | 0.21 | 0.475 | H 97% |
| 86 | 18.69 to 21.61 | 1.14 | 0.21 | 0.463 | H 97% |
| 87 | 18.85 to 21.74 | 1.10 | 0.24 | 0.454 | H 97% |
| 88 | 19.10 to 21.85 | 1.13 | 0.18 | 0.445 | H 98% |
| 89 | 19.32 to 21.99 | 1.11 | 0.15 | 0.438 | H 98% |
| 90 | 19.54 to 22.02 | 1.06 | 0.18 | 0.432 | H 98% |
| 91 | 19.70 to 22.08 | 1.01 | 0.12 | 0.421 | H 98% |
| 92 | 19.94 to 22.21 | 0.94 | 0.18 | 0.411 | H 98% |
| 93 | 20.20 to 22.88 | 0.90 | 0.11 | 0.396 | H 98% |
| 94 | 20.33 to 23.30 | 0.84 | 0.12 | 0.391 | H 98% |
| 95 | 22.14 to 23.46 | 0.83 | 0.09 | 0.368 | H 98% |
| 96 | 22.47 to 23.69 | 0.89 | 0.10 | 0.356 | H 99% |
| 97 | 22.65 to 23.99 | 0.92 | 0.12 | 0.348 | H 99% |
| 98 | 22.91 to 24.30 | 0.85 | 0.10 | 0.336 | H 99% |
| 99 | 23.35 to 24.66 | 0.79 | 0.08 | 0.328 | H 99% |
| 100 | 23.41 to 24.81 | 0.75 | 0.07 | 0.323 | H 99% |
| 101 | 23.53 to 25.27 | 0.74 | 0.10 | 0.315 | H 99% |
| 102 | 23.60 to 25.54 | 0.72 | 0.10 | 0.310 | H 99% |
| 103 | 23.74 to 25.71 | 0.70 | 0.11 | 0.305 | H 99% |
| 104 | 24.21 to 25.82 | 0.73 | 0.11 | 0.297 | H 99% |
| 105 | 24.49 to 26.32 | 0.71 | 0.12 | 0.287 | H 99% |
| 106 | 24.71 to 26.57 | 0.73 | 0.13 | 0.281 | H 99% |
| 107 | 25.06 to 27.12 | 0.70 | 0.12 | 0.274 | H 99% |
| 108 | 25.31 to 27.26 | 0.68 | 0.10 | 0.269 | H 99% |
| 109 | 25.61 to 27.61 | 0.64 | 0.07 | 0.263 | H 99% |
| 110 | 25.98 to 27.73 | 0.61 | 0.08 | 0.259 | H 99% |
| 111 | 26.22 to 27.80 | 0.65 | 0.06 | 0.254 | H 99% |
| 112 | 26.38 to 27.94 | 0.61 | 0.06 | 0.250 | H 99% |
| 113 | 26.63 to 28.17 | 0.66 | 0.05 | 0.244 | H 99% |
| 114 | 26.81 to 28.42 | 0.62 | 0.07 | 0.240 | H 99% |
| 115 | 26.93 to 28.48 | 0.64 | 0.05 | 0.236 | H 99% |
| 116 | 27.20 to 28.64 | 0.60 | 0.07 | 0.232 | H 99% |
| 117 | 27.37 to 28.88 | 0.58 | 0.05 | 0.228 | H 99% |
| 118 | 27.53 to 29.00 | 0.58 | 0.06 | 0.223 | H 99% |
| 119 | 28.16 to 29.37 | 0.56 | 0.03 | 0.216 | H 99% |
| 120 | 28.48 to 29.44 | 0.57 | 0.04 | 0.211 | H 99% |
| 121 | 29.18 to 30.60 | 0.58 | 0.04 | 0.198 | H 99% |
| 122 | 29.34 to 30.95 | 0.57 | 0.03 | 0.194 | H 99% |
| 123 | 30.34 to 31.15 | 0.48 | 0.07 | 0.181 | H 98% |
| 124 | 30.74 to 31.19 | 0.50 | 0.04 | 0.176 | H 98% |
| 125 | 31.23 to 32.29 | 0.90 | 0.04 | 0.165 | H 99% |
| 126 | 31.78 to 32.62 | 0.82 | 0.04 | 0.159 | H 99% |
| 127 | 32.34 to 33.73 | 0.83 | 0.04 | 0.144 | H 99% |
| 128 | 32.39 to 34.54 | 0.88 | 0.18 | 0.138 | H 99% |
| 129 | 32.67 to 35.37 | 0.93 | 0.15 | 0.131 | H 100% |
| 130 | 33.78 to 38.24 | 0.99 | 0.09 | 0.111 | H 100% |
| 131 | 36.23 to 40.69 | 1.35 | 0.13 | 0.081 | H 100% |
| 132 | 37.15 to 41.49 | 1.22 | 0.10 | 0.073 | H 99% |
| 133 | 38.18 to 42.33 | 1.35 | 0.10 | 0.066 | H 99% |
| 134 | 39.06 to 42.47 | 1.28 | 0.08 | 0.063 | H 99% |
| 135 | 39.90 to 42.80 | 1.22 | 0.08 | 0.059 | H 99% |
| 136 | 40.05 to 42.82 | 1.15 | 0.04 | 0.056 | H 99% |
| 137 | 40.55 to 43.00 | 1.26 | 0.08 | 0.055 | H 99% |
| 138 | 40.72 to 43.03 | 1.12 | 0.02 | 0.053 | H 99% |
| 139 | 42.89 to 44.21 | 1.11 | 0.04 | 0.047 | H 99% |
| 140 | 43.06 to 44.66 | 1.10 | 0.04 | 0.044 | H 99% |
| 141 | 43.21 to 45.07 | 1.06 | 0.04 | 0.042 | H 99% |
| 142 | 43.31 to 45.55 | 1.05 | 0.04 | 0.041 | H 99% |
| 143 | 43.51 to 46.13 | 0.96 | 0.06 | 0.039 | H 99% |
| 144 | 43.71 to 46.27 | 1.02 | 0.05 | 0.037 | H 99% |
| 145 | 44.73 to 46.78 | 0.95 | 0.03 | 0.035 | H 99% |
| 146 | 44.84 to 47.03 | 0.92 | 0.06 | 0.034 | H 99% |
| 147 | 47.34 to 47.42 | 0.77 | 0.03 | 0.029 | H 99% |
| 148 | 48.16 to 49.40 | 0.85 | 0.04 | 0.026 | H 99% |
| 149 | 53.55 to 54.17 | 1.22 | 0.01 | 0.014 | H 99% |
| 150 | 54.67 to 56.15 | 1.33 | 0.03 | 0.012 | H 99% |

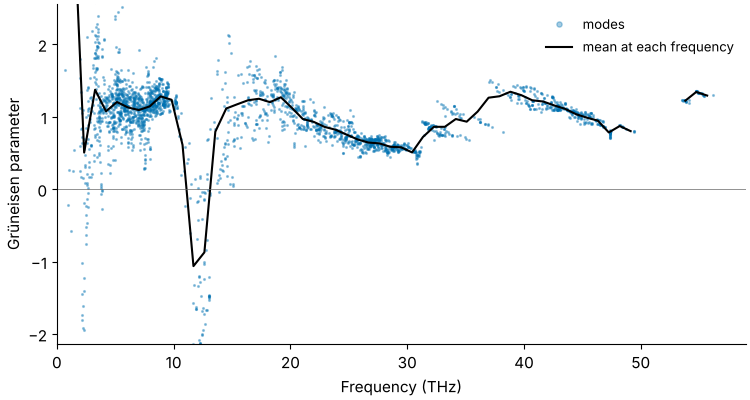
The volume Grüneisen parameters of 2,500 modes of S152 picked at random from the mesh, of which 30 lie outside the plot. A positive one softens as the crystal swells. Modes with a negative one hold 5.2% of the heat capacity at 300 K.

#### Expansion to first order

Warming at a fixed cell builds up a thermal pressure, positive in compression, whose slope with temperature is Σ c·γᵢ/V over the modes, where c is a mode's heat capacity. Letting the cell yield turns that into α = S·Σ c·γ/V. At 300 K, Cv = 1.7128 k per atom and V = 13.593 Å³ per atom, so Cv/V = 1.7397 MPa/K.

| Direction | γ, weighted by heat capacity | Thermal pressure's slope (MPa/K) | α (10⁻⁶/K) |
| --- | --- | --- | --- |
| xx | 1.232 | 2.143 | 17.93 |
| yy | 1.292 | 2.247 | 20.32 |
| zz | 0.711 | 1.237 | 2.15 |
| yz | −0.005 | −0.009 | −0.41 |
| xz | 0.042 | 0.073 | −4.37 |
| xy | 0.002 | 0.004 | 0.06 |

The first three add up to a volume coefficient of 40.4×10⁻⁶/K, and the shears are engineering strains. The tensor's principal values are 1.9, 18.2, 20.3×10⁻⁶/K. Zero-point motion alone swells the static cell by 2.72% in volume. The heat capacity at constant pressure adds T·V·α·C·α, which is 0.0255 k per atom at 300 K.

| T (K) | γ = αBV/Cv | α along a (10⁻⁶/K) | along b | along c | α volume | Volume over the static one (%) | Cp (J/(K mol of atoms)) |
| --- | --- | --- | --- | --- | --- | --- | --- |
| 30 | 2.264 | 3.10 | 3.82 | −3.53 | 3.38 | 2.722 | 0.563 |
| 40 | 1.708 | 4.12 | 5.31 | −4.03 | 5.38 | 2.726 | 1.188 |
| 50 | 1.495 | 5.13 | 6.71 | −4.03 | 7.78 | 2.733 | 1.962 |
| 75 | 1.308 | 7.54 | 9.67 | −3.09 | 14.10 | 2.760 | 4.066 |
| 100 | 1.237 | 9.57 | 11.91 | −1.99 | 19.47 | 2.802 | 5.944 |
| 125 | 1.195 | 11.21 | 13.62 | −1.15 | 23.67 | 2.857 | 7.491 |
| 150 | 1.165 | 12.57 | 15.00 | −0.53 | 27.04 | 2.920 | 8.792 |
| 200 | 1.121 | 14.74 | 17.19 | 0.43 | 32.39 | 3.069 | 10.968 |
| 250 | 1.090 | 16.46 | 18.91 | 1.30 | 36.72 | 3.242 | 12.824 |
| 300 | 1.068 | 17.87 | 20.32 | 2.14 | 40.39 | 3.435 | 14.453 |
| 350 | 1.051 | 19.04 | 21.49 | 2.94 | 43.56 | 3.645 | 15.883 |
| 400 | 1.039 | 20.02 | 22.48 | 3.69 | 46.28 | 3.870 | 17.133 |
| 450 | 1.030 | 20.85 | 23.33 | 4.36 | 48.63 | 4.108 | 18.221 |
| 500 | 1.023 | 21.55 | 24.04 | 4.95 | 50.65 | 4.356 | 19.167 |
| 600 | 1.014 | 22.64 | 25.17 | 5.94 | 53.88 | 4.879 | 20.712 |
| 700 | 1.009 | 23.44 | 26.00 | 6.70 | 56.27 | 5.431 | 21.902 |
| 800 | 1.006 | 24.03 | 26.61 | 7.29 | 58.07 | 6.003 | 22.837 |
| 900 | 1.003 | 24.48 | 27.08 | 7.74 | 59.43 | 6.591 | 23.591 |
| 1000 | 1.002 | 24.82 | 27.43 | 8.10 | 60.49 | 7.190 | 24.215 |

Under 30 K the mesh is too coarse for the few modes that count.

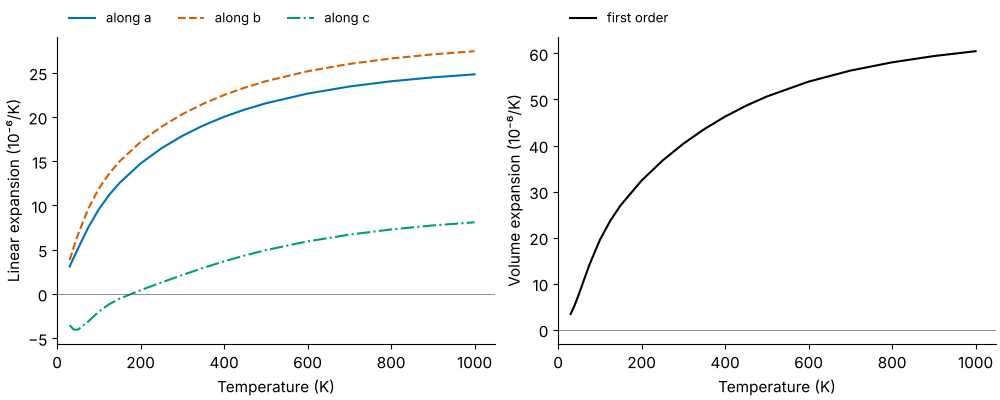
The coefficients of thermal expansion of S152, along the conventional cell's axes to first order (left) and of its volume (right).

#### The quasi-harmonic approximation over volume

At each of these volumes the cell's shape and the atoms were relaxed in the static potential, and the phonons were calculated again. Energies are in meV per atom, the static one being measured from the static minimum.

| Change (%) | Volume (Å³/atom) | Static energy | Static pressure (GPa) | Lowest mode (THz) | Mean (THz) | Phonons' free energy at 0 K | 300 K | 600 K | 900 K | In the fit |
| --- | --- | --- | --- | --- | --- | --- | --- | --- | --- | --- |
| −3.5 | 13.117 | 2.65 | 1.846 | 4.81i | 19.108 | 118.56 | 99.50 | 37.37 | −55.88 | no |
| −2.0 | 13.321 | 0.84 | 1.012 | 1.45i | 18.846 | 116.92 | 97.42 | 34.37 | −59.99 | no |
| −1.0 | 13.457 | 0.20 | 0.489 | 0.58i | 18.671 | 115.82 | 96.05 | 32.42 | −62.64 | no |
| 0.0 | 13.593 | 0.00 | 0.000 | 1.23i | 18.496 | 114.74 | 94.82 | 30.83 | −64.67 | no |
| 1.0 | 13.728 | 0.17 | −0.126 | 1.67i | 18.383 | 114.05 | 93.98 | 29.59 | −66.39 | no |
| 2.0 | 13.864 | 0.48 | −0.604 | 2.00i | 18.209 | 112.97 | 92.70 | 27.87 | −68.63 | no |
| 3.5 | 14.068 | 1.69 | −1.287 | 2.35i | 17.951 | 111.38 | 90.81 | 25.35 | −71.90 | no |
| 5.0 | 14.272 | 3.73 | −1.925 | 2.67i | 17.696 | 109.81 | 88.78 | 22.45 | −75.81 | no |
| 7.0 | 14.544 | 7.67 | −2.705 | 3.07i | 17.358 | 107.72 | 86.17 | 18.83 | −80.61 | no |
| 9.5 | 14.884 | 14.36 | −3.581 | 3.47i | 16.947 | 105.19 | 82.84 | 14.03 | −87.09 | no |

Modes that are imaginary or under 0.1 THz are left out of the sums, and take their entropy with them. So the fit uses the longest run of volumes round the static one in which a real lowest mode keeps a third of its frequency, the share that is left out changes by under 0.05%, the cell relaxed, and the results lie on smooth curves.

Fewer than five volumes remain, or the least free energy lies outside them even at 0 K, so this route gives no value.

#### Error bars

The first-order calculation was repeated with a supercell of 1400 atoms, a mesh of 12×6×2 and strains of ±1.0%. Its lowest mode is 0.99i THz. At 300 K the two runs give the following.

| Run | α along a (10⁻⁶/K) | along b | along c | α volume | γ = αBV/Cv | Static B (GPa) | Cp (J/(K mol of atoms)) | Entropy (J/(K mol of atoms)) |
| --- | --- | --- | --- | --- | --- | --- | --- | --- |
| Main | 17.87 | 20.32 | 2.14 | 40.39 | 1.07 | 45.98 | 14.45 | 14.26 |
| Repeated | 26.75 | 30.52 | −9.42 | 47.79 | 1.25 | 45.38 | 14.65 | 14.31 |

| Value | Source | Arithmetic | Change |
| --- | --- | --- | --- |
| Volume expansion, first order (10⁻⁶/K) | supercell, mesh and strain | 47.79 − 40.39 | 7.40 |
| Grüneisen parameter, αBV/Cv | supercell, mesh and strain | 1.25 − 1.07 | 0.18 |
| Cp (J/(K mol of atoms)) | supercell, mesh and strain | 14.65 − 14.45 | 0.20 |
| Cp (J/(K mol of atoms)) | the expansion's bar | 2 × 7.40/40.39 × 0.21, which is Cp − Cv | 0.08 |
| Vibrational entropy (J/(K mol of atoms)) | supercell, mesh and strain | 14.31 − 14.26 | 0.05 |
| Static bulk modulus (GPa) | supercell, mesh and strain | 45.38 − 45.98 | −0.60 |

A value's bar is the root of the sum of the squares of its changes, and at least one in the last place that is printed.

### The polymorph's values

| At 300 K | Value | Error bar | The bar covers |
| --- | --- | --- | --- |
| Volume expansion, first order (10⁻⁶/K) | 40.4 | ±7.4 | supercell, mesh and strain |
| Grüneisen parameter, αBV/Cv | 1.07 | ±0.18 | supercell, mesh and strain |
| Cp (J/(K mol of atoms)) | 14.45 | ±0.22 | supercell, mesh and strain; the expansion's bar |
| Vibrational entropy (J/(K mol of atoms)) | 14.26 | ±0.05 | supercell, mesh and strain |
| Static bulk modulus (GPa) | 46.0 | ±0.6 | supercell, mesh and strain |
| Cp (J/(g K)) | 0.961 | ±0.014 | supercell, mesh and strain; the expansion's bar |
| Debye temperature of the hot limit, from the mean square frequency (K) | 1427 | not calculated | nothing |

The linear expansion of S152 at 300 K, to first order and in 10⁻⁶/K, is:

| Run | Along a | Along b | Along c | Least principal value | Middle | Greatest |
| --- | --- | --- | --- | --- | --- | --- |
| Main | 17.9 | 20.3 | 2.1 | 1.9 | 18.2 | 20.3 |
| Repeated with other settings | 26.8 | 30.5 | −9.4 | −9.7 | 27.0 | 30.6 |

As a test, six supercells were drawn from the harmonic phonons' own distribution of displacements, with zero-point motion. This is the rms force that the harmonic constants miss in them, as a share of the whole, at the first of 100, 300 and 600 K where it passes 40%. The test's supercell is smaller than the phonons', and has harmonic constants of its own. A large share need not shift an element's mean frequency much.

| T (K) | All atoms of S152 | H | Mg | S | Ca |
| --- | --- | --- | --- | --- | --- |
| 100 | 31% | 26% | 37% | 15% | 42% |
| 600 | 52% | 51% | 45% | 28% | 63% |

No bar covers anharmonicity beyond the quasi-harmonic level or the functional's error. The two runs' linear values differ by over half of their range, so the anisotropy isn't resolved. For S152 the route over volume gave too little to compare with, so the expansion's bar lacks the two theories' difference, which may be its largest part. For these phonons DFT's structure of S152 was relaxed afresh in the learned potential, which changed it by −0.9% in volume and up to 0.33 Å in an atom's place. The phonons are those of the result, which can differ from the search's structure too. With the force constants interpolated between the supercell's own wave vectors, S152 has imaginary modes down to 1.37i THz, which are left out of any sum that meets them. At q = (1/2, 0, 0) in the conventional cell's reciprocal axes, interpolation gives 1.37i THz, and a supercell that holds that wave vector gives 1.20i THz. So the structure may distort when cold, and values that hang on the lowest modes are unsure. In S152 52% of the rms force at 600 K isn't harmonic, so its values at that temperature and above are rough. For Ca in S152 42% of the rms force isn't harmonic at 100 K, so that element's motion is rough from there. No separate long-range electric term is added to the phonons, so the splitting of longitudinal from transverse optical modes is missing at Γ and rough near it. Values above room temperature assume that the phase survives.

## Thermal conductivity of the lattice of polymorph S152

The phonons here are calculated in the learned interatomic potential that was used for the structure search.

Phonons carry heat in two ways. Each mode travels as a particle until it is scattered, which gives κ = Σ c·v·v·τ/V from its heat capacity c, group velocity v and lifetime τ. Where branches lie closer together than their widths, heat also passes between them like a wave. That second part, the coherence, comes from the terms of the Green–Kubo formula that join two different branches at one wave vector, each weighted by a Lorentzian of their difference in frequency with the sum of their widths. It is negligible in simple crystals, but its share grows with temperature, and it can dominate in large or soft cells. Both need the modes' widths, and so the cubic part of the energy.

### Polymorph S152

The structure (50 atoms in the primitive cell) is at rest in the potential, and its harmonic constants come from a supercell of 3250 atoms.

#### How anharmonic it is

Six supercells were drawn at each temperature from the harmonic phonons' own distribution of displacements, with zero-point motion and without modes under 0.3 THz. The measure is the rms of the force that the harmonic constants miss, over the rms of the whole force. The test's supercell is smaller than the phonons', and has harmonic constants of its own. Perturbation theory is taken here to be rough where that passes 0.4.

| T (K) | All atoms | H | Mg | S | Ca |
| --- | --- | --- | --- | --- | --- |
| 100 | 0.306 | 0.257 | 0.374 | 0.149 | 0.423 |
| 300 | 0.353 | 0.318 | 0.396 | 0.204 | 0.430 |
| 600 | 0.524 | 0.509 | 0.453 | 0.275 | 0.629 |

#### Third-order force constants

Each atom of the primitive cell was moved by ±0.03 Å along each axis, together with each atom within 5.42 Å of it, in a supercell of 300 atoms. That took 87,624 supercells. From the force F on a third atom, Φ = −[F(+,+) − F(+,−) − F(−,+) + F(−,−)]/(4h²), where h is the step. The constants were kept for the 58,976 ordered sets of three atoms, the first in the primitive cell, that all lie within that range of one another. They should not depend on the order of the three, and averaging over the orders changed them by 1.60%. They should also sum to zero over any one atom, since moving the whole crystal costs nothing. The cut-off breaks that rule slightly, and restoring it changed them by 1.14%.

#### Widths

A mode decays into two others, or merges with one, at a rate given by the golden rule, and its width is that rate over 2π. The sum runs over a mesh of 135 wave vectors, of which 68 are distinct, with tetrahedra for the conservation of energy. Natural isotopes add a width that doesn't depend on temperature. Widths here are full widths in THz, and a lifetime is τ = 1/(2π × width). These are the optical modes at Γ. The rule fails for a mode that is wider than its frequency, and overstates the isotopes' width in a flat branch. No separate long-range electric term is added to the phonons, so the splitting of longitudinal from transverse optical modes is missing at Γ and rough near it.

| Mode | THz | Width at 100 K | 300 K | 600 K | From isotopes | Lifetime at 300 K (ps) |
| --- | --- | --- | --- | --- | --- | --- |
| 4 | 0.97 | 0.0008 | 0.0041 | 0.0090 | 0.0000 | 39.2 |
| 5 | 1.06 | 0.0048 | 0.0162 | 0.0333 | 0.0000 | 9.82 |
| 6 | 1.61 | 0.0058 | 0.0229 | 0.0486 | 0.0000 | 6.95 |
| 7 | 1.68 | 0.0042 | 0.0179 | 0.0377 | 0.0000 | 8.87 |
| 8 | 1.90 | 0.0047 | 0.0215 | 0.0469 | 0.0001 | 7.38 |
| 9 | 1.99 | 0.0225 | 0.0812 | 0.1675 | 0.0001 | 1.96 |
| 10 | 2.26 | 0.0285 | 0.1216 | 0.2620 | 0.0008 | 1.30 |
| 11 | 2.44 | 0.1545 | 0.4690 | 0.9411 | 0.0002 | 0.339 |
| 12 | 3.06 | 0.1339 | 0.4086 | 0.8227 | 0.0004 | 0.389 |
| 13 | 3.28 | 0.0066 | 0.0362 | 0.0926 | 0.0026 | 4.10 |
| 14 | 3.44 | 0.0203 | 0.1061 | 0.2597 | 0.0075 | 1.40 |
| 15 | 3.78 | 0.0095 | 0.0440 | 0.0990 | 0.0010 | 3.54 |
| 16 | 3.92 | 0.0361 | 0.1298 | 0.2756 | 0.0010 | 1.22 |
| 17 | 4.05 | 0.2720 | 0.9306 | 1.9460 | 0.0010 | 0.171 |
| 18 | 4.25 | 0.0223 | 0.0887 | 0.1941 | 0.0023 | 1.75 |
| 19 | 4.42 | 0.0282 | 0.1250 | 0.2999 | 0.0023 | 1.25 |
| 20 | 4.46 | 0.0093 | 0.0536 | 0.1471 | 0.0030 | 2.81 |
| 21 | 4.52 | 0.0194 | 0.0812 | 0.1830 | 0.0021 | 1.91 |
| 22 | 4.67 | 0.0152 | 0.0799 | 0.2135 | 0.0039 | 1.90 |
| 23 | 4.80 | 0.0279 | 0.1029 | 0.2178 | 0.0043 | 1.48 |
| 24 | 4.88 | 0.0753 | 0.3138 | 0.7127 | 0.0025 | 0.503 |
| 25 | 4.90 | 0.0678 | 0.2842 | 0.6517 | 0.0017 | 0.557 |
| 26 | 5.00 | 0.0071 | 0.0552 | 0.1456 | 0.0064 | 2.58 |
| 27 | 5.05 | 0.0090 | 0.0531 | 0.1329 | 0.0044 | 2.77 |
| 28 | 5.10 | 0.0441 | 0.1449 | 0.3126 | 0.0049 | 1.06 |
| 29 | 5.11 | 0.0362 | 0.1229 | 0.2806 | 0.0054 | 1.24 |
| 30 | 5.27 | 0.4548 | 1.3838 | 2.7785 | 0.0057 | 0.115 |
| 31 | 5.28 | 0.0543 | 0.1890 | 0.4009 | 0.0043 | 0.823 |
| 32 | 5.29 | 0.0122 | 0.0615 | 0.1468 | 0.0053 | 2.38 |
| 33 | 5.40 | 0.0259 | 0.0976 | 0.2043 | 0.0029 | 1.58 |
| 34 | 5.52 | 0.0115 | 0.0501 | 0.1193 | 0.0039 | 2.95 |
| 35 | 5.53 | 0.0699 | 0.2229 | 0.4573 | 0.0037 | 0.702 |
| 36 | 5.55 | 0.0426 | 0.1395 | 0.2884 | 0.0040 | 1.11 |
| 37 | 5.63 | 0.0274 | 0.0990 | 0.2187 | 0.0040 | 1.55 |
| 38 | 5.70 | 0.0187 | 0.0749 | 0.1649 | 0.0055 | 1.98 |
| 39 | 5.89 | 0.0188 | 0.0664 | 0.1463 | 0.0151 | 1.95 |
| 40 | 6.04 | 0.0167 | 0.0585 | 0.1239 | 0.0085 | 2.37 |
| 41 | 6.16 | 0.0235 | 0.0890 | 0.1938 | 0.0062 | 1.67 |
| 42 | 6.52 | 0.1870 | 0.5823 | 1.2220 | 0.0037 | 0.272 |
| 43 | 6.71 | 0.0461 | 0.1515 | 0.3149 | 0.0043 | 1.02 |
| 44 | 6.72 | 0.0425 | 0.1427 | 0.2932 | 0.0021 | 1.10 |
| 45 | 6.88 | 0.0557 | 0.1839 | 0.3862 | 0.0033 | 0.850 |
| 46 | 6.97 | 0.0569 | 0.1872 | 0.4115 | 0.0048 | 0.829 |
| 47 | 7.22 | 0.0400 | 0.1228 | 0.2692 | 0.0049 | 1.25 |
| 48 | 7.41 | 0.0760 | 0.2870 | 0.6456 | 0.0084 | 0.539 |
| 49 | 7.60 | 0.0434 | 0.1311 | 0.2700 | 0.0028 | 1.19 |
| 50 | 7.66 | 0.0141 | 0.0570 | 0.1346 | 0.0175 | 2.14 |
| 51 | 7.81 | 0.0108 | 0.0321 | 0.0699 | 0.0187 | 3.13 |
| 52 | 7.84 | 0.0142 | 0.0516 | 0.1204 | 0.0081 | 2.67 |
| 53 | 7.84 | 0.0113 | 0.0371 | 0.0845 | 0.0099 | 3.38 |
| 54 | 8.08 | 0.0521 | 0.1730 | 0.3818 | 0.0090 | 0.875 |
| 55 | 8.21 | 0.0606 | 0.1995 | 0.4348 | 0.0129 | 0.749 |
| 56 | 8.33 | 0.0384 | 0.1475 | 0.3465 | 0.0256 | 0.919 |
| 57 | 8.46 | 0.0621 | 0.1888 | 0.4135 | 0.0073 | 0.811 |
| 58 | 8.62 | 0.0280 | 0.0824 | 0.1665 | 0.0065 | 1.79 |
| 59 | 8.71 | 0.0307 | 0.0853 | 0.1718 | 0.0060 | 1.74 |
| 60 | 8.78 | 0.0806 | 0.2680 | 0.5957 | 0.0137 | 0.565 |
| 61 | 8.93 | 0.0510 | 0.1369 | 0.2798 | 0.0023 | 1.14 |
| 62 | 9.14 | 0.0494 | 0.1584 | 0.3500 | 0.0063 | 0.966 |
| 63 | 9.18 | 0.2518 | 0.8054 | 1.6660 | 0.0240 | 0.192 |
| 64 | 9.49 | 0.6750 | 2.1090 | 4.2731 | 0.0342 | 0.0743 |
| 65 | 10.15 | 0.1829 | 0.5822 | 1.2102 | 0.2595 | 0.189 |
| 66 | 11.06 | 0.0710 | 0.1925 | 0.3974 | 0.0006 | 0.824 |
| 67 | 11.45 | 0.3665 | 1.1036 | 2.3099 | 0.0129 | 0.143 |
| 68 | 11.47 | 0.4074 | 1.2530 | 2.6833 | 0.0110 | 0.126 |
| 69 | 12.21 | 0.1300 | 0.4079 | 0.8868 | 0.0236 | 0.369 |
| 70 | 12.24 | 0.1839 | 0.7248 | 1.5908 | 0.0103 | 0.217 |
| 71 | 12.61 | 0.0868 | 0.2503 | 0.5442 | 0.0089 | 0.614 |
| 72 | 13.26 | 0.2613 | 0.7439 | 1.5443 | 0.0089 | 0.211 |
| 73 | 14.40 | 0.3566 | 1.7400 | 3.8311 | 0.0013 | 0.0914 |
| 74 | 15.47 | 0.2769 | 0.8605 | 1.7996 | 0.0014 | 0.185 |
| 75 | 15.60 | 1.0655 | 2.5344 | 4.9140 | 0.0072 | 0.0626 |
| 76 | 16.21 | 0.5838 | 1.6494 | 3.5181 | 0.0020 | 0.0964 |
| 77 | 17.83 | 0.3027 | 0.9392 | 2.1468 | 0.0053 | 0.169 |
| 78 | 17.86 | 0.3293 | 0.9441 | 2.1201 | 0.0043 | 0.168 |
| 79 | 18.73 | 0.2832 | 0.8564 | 1.8211 | 0.0195 | 0.182 |
| 80 | 19.06 | 0.4099 | 1.1947 | 2.5521 | 0.0043 | 0.133 |
| 81 | 19.31 | 0.4449 | 1.2368 | 2.5912 | 0.0069 | 0.128 |
| 82 | 19.37 | 0.2237 | 0.6763 | 1.4716 | 0.0099 | 0.232 |
| 83 | 20.43 | 0.5278 | 1.1724 | 2.4509 | 0.0060 | 0.135 |
| 84 | 20.64 | 0.7343 | 1.5848 | 3.0962 | 0.0049 | 0.100 |
| 85 | 20.78 | 1.8862 | 4.3745 | 8.5517 | 0.0070 | 0.0363 |
| 86 | 21.49 | 0.5648 | 1.5070 | 3.0666 | 0.0043 | 0.105 |
| 87 | 21.83 | 0.8460 | 2.0799 | 4.2091 | 0.0115 | 0.0761 |
| 88 | 21.84 | 0.4922 | 1.5463 | 3.3583 | 0.0092 | 0.102 |
| 89 | 21.94 | 2.0368 | 3.9773 | 7.5933 | 0.0099 | 0.0399 |
| 90 | 22.05 | 1.2669 | 2.6073 | 5.0976 | 0.0106 | 0.0608 |
| 91 | 22.12 | 0.4917 | 1.2529 | 2.5980 | 0.0076 | 0.126 |
| 92 | 22.17 | 0.5359 | 1.3233 | 2.6883 | 0.0038 | 0.120 |
| 93 | 22.35 | 1.0794 | 2.2311 | 4.3179 | 0.0212 | 0.0707 |
| 94 | 22.39 | 1.6263 | 4.4882 | 9.0447 | 0.0110 | 0.0354 |
| 95 | 22.42 | 1.0221 | 2.0887 | 4.0842 | 0.0189 | 0.0755 |
| 96 | 22.47 | 0.7889 | 1.8661 | 3.7312 | 0.0037 | 0.0851 |
| 97 | 22.57 | 0.7485 | 1.6442 | 3.2278 | 0.0056 | 0.0965 |
| 98 | 22.61 | 1.6071 | 4.4324 | 8.8984 | 0.0078 | 0.0358 |
| 99 | 23.18 | 0.8000 | 1.8875 | 3.7864 | 0.0014 | 0.0843 |
| 100 | 23.39 | 0.7107 | 1.5469 | 2.9843 | 0.0090 | 0.102 |
| 101 | 23.51 | 0.4609 | 1.0675 | 2.1912 | 0.0065 | 0.148 |
| 102 | 23.70 | 0.4770 | 1.1078 | 2.2391 | 0.0082 | 0.143 |
| 103 | 23.73 | 0.7610 | 1.7054 | 3.3736 | 0.0115 | 0.0927 |
| 104 | 24.14 | 0.8525 | 1.9075 | 3.7000 | 0.0172 | 0.0827 |
| 105 | 24.45 | 0.7351 | 1.3140 | 2.4402 | 0.0116 | 0.120 |
| 106 | 24.55 | 1.7972 | 3.0949 | 5.6040 | 0.0138 | 0.0512 |
| 107 | 25.06 | 1.6647 | 3.1366 | 5.8142 | 0.0274 | 0.0503 |
| 108 | 25.45 | 0.7732 | 1.4557 | 2.7054 | 0.0282 | 0.107 |
| 109 | 25.51 | 0.8093 | 1.5759 | 3.0107 | 0.0123 | 0.100 |
| 110 | 25.94 | 0.7817 | 1.4422 | 2.7117 | 0.0089 | 0.110 |
| 111 | 26.34 | 1.1376 | 1.7852 | 3.1337 | 0.0095 | 0.0887 |
| 112 | 26.51 | 0.4645 | 0.9479 | 1.8164 | 0.0096 | 0.166 |
| 113 | 26.64 | 0.5888 | 0.9735 | 1.7501 | 0.0193 | 0.160 |
| 114 | 26.68 | 0.4427 | 0.7621 | 1.3870 | 0.0128 | 0.205 |
| 115 | 27.16 | 0.4570 | 0.9394 | 1.8022 | 0.0308 | 0.164 |
| 116 | 27.32 | 0.6426 | 1.1511 | 2.0911 | 0.0148 | 0.137 |
| 117 | 27.38 | 1.1716 | 2.7602 | 5.4796 | 0.0120 | 0.0574 |
| 118 | 27.98 | 0.5969 | 0.9469 | 1.6677 | 0.0138 | 0.166 |
| 119 | 28.14 | 0.8388 | 1.3796 | 2.4418 | 0.0089 | 0.115 |
| 120 | 28.44 | 0.8363 | 1.3014 | 2.2736 | 0.0054 | 0.122 |
| 121 | 30.74 | 1.1280 | 1.6306 | 2.7215 | 0.0256 | 0.0961 |
| 122 | 31.06 | 0.5502 | 1.0390 | 1.8943 | 0.0012 | 0.153 |
| 123 | 31.17 | 0.5801 | 0.8450 | 1.4237 | 0.0026 | 0.188 |
| 124 | 31.20 | 1.2039 | 1.6434 | 2.6880 | 0.0002 | 0.0968 |
| 125 | 31.49 | 1.2567 | 1.8031 | 3.0010 | 0.0013 | 0.0882 |
| 126 | 31.88 | 0.7591 | 1.2972 | 2.2717 | 0.1696 | 0.109 |
| 127 | 33.63 | 0.6126 | 0.8539 | 1.3887 | 0.0326 | 0.180 |
| 128 | 34.16 | 0.8280 | 2.0508 | 4.4491 | 0.0526 | 0.0757 |
| 129 | 35.46 | 0.7428 | 1.2427 | 2.1466 | 0.0003 | 0.128 |
| 130 | 38.46 | 3.8236 | 7.1827 | 12.8451 | 0.0000 | 0.0222 |
| 131 | 40.73 | 1.0441 | 2.1054 | 3.8891 | 0.0939 | 0.0724 |
| 132 | 41.52 | 0.7145 | 1.4827 | 2.7865 | 0.1036 | 0.100 |
| 133 | 41.96 | 1.1024 | 1.7472 | 2.9992 | 0.0503 | 0.0885 |
| 134 | 42.49 | 3.1885 | 5.6744 | 10.0129 | 0.0835 | 0.0276 |
| 135 | 42.70 | 0.9577 | 1.6168 | 2.8579 | 0.0608 | 0.0949 |
| 136 | 42.71 | 0.9732 | 1.9791 | 3.7533 | 0.0788 | 0.0773 |
| 137 | 42.74 | 1.1567 | 1.6828 | 2.7553 | 0.0518 | 0.0918 |
| 138 | 42.83 | 0.8524 | 1.8883 | 3.6410 | 0.0434 | 0.0824 |
| 139 | 42.90 | 3.5033 | 6.6121 | 11.8502 | 0.0179 | 0.0240 |
| 140 | 43.07 | 2.2897 | 5.4506 | 10.4780 | 0.0832 | 0.0288 |
| 141 | 43.18 | 2.7001 | 3.4162 | 5.1771 | 0.0371 | 0.0461 |
| 142 | 43.34 | 1.8088 | 2.5933 | 4.1931 | 0.0511 | 0.0602 |
| 143 | 43.37 | 0.7566 | 1.2690 | 2.1800 | 0.1650 | 0.111 |
| 144 | 43.55 | 1.3320 | 2.1655 | 3.7122 | 0.0399 | 0.0722 |
| 145 | 44.83 | 1.4180 | 2.5361 | 4.4530 | 0.0700 | 0.0611 |
| 146 | 44.99 | 1.5919 | 2.3274 | 3.7886 | 0.0696 | 0.0664 |
| 147 | 47.43 | 0.6599 | 1.1124 | 1.8939 | 0.0000 | 0.143 |
| 148 | 49.46 | 0.9974 | 1.7040 | 2.9145 | 0.0008 | 0.0934 |
| 149 | 54.11 | 1.7881 | 2.5430 | 4.0305 | 0.6461 | 0.0499 |
| 150 | 56.25 | 0.3325 | 0.5921 | 1.0265 | 0.0000 | 0.269 |

Over the whole mesh at 300 K, with the branches numbered by frequency and the means weighted by heat capacity:

| Branch | Mean THz | Heat capacity (kJ/(m³ K)) | Mean speed (km/s) | Mean width (THz) | Particle conductivity (mW/(m K)) |
| --- | --- | --- | --- | --- | --- |
| 1 | 1.83 | 17.3 | 3.102 | 0.8994 | 136.8 |
| 2 | 2.19 | 19.9 | 3.344 | 0.6668 | 141.7 |
| 3 | 2.52 | 19.9 | 1.678 | 0.3066 | 60.3 |
| 4 | 2.69 | 20.0 | 2.366 | 0.5985 | 52.4 |
| 5 | 2.91 | 19.9 | 1.966 | 0.3960 | 34.1 |
| 6 | 3.03 | 19.9 | 1.557 | 0.3304 | 31.2 |
| 7 | 3.15 | 19.9 | 1.362 | 0.4137 | 21.2 |
| 8 | 3.25 | 19.9 | 1.648 | 0.3917 | 21.6 |
| 9 | 3.43 | 19.8 | 2.007 | 0.3791 | 18.7 |
| 10 | 3.58 | 19.8 | 1.761 | 0.3568 | 14.0 |
| 11 | 3.70 | 19.7 | 1.604 | 0.1976 | 46.0 |
| 12 | 3.83 | 19.7 | 1.315 | 0.1725 | 30.0 |
| 13 | 3.94 | 19.6 | 1.344 | 0.2076 | 18.3 |
| 14 | 4.08 | 19.6 | 1.657 | 0.3432 | 20.9 |
| 15 | 4.20 | 19.6 | 1.180 | 0.2180 | 12.0 |
| 16 | 4.32 | 19.5 | 1.111 | 0.2005 | 11.7 |
| 17 | 4.43 | 19.5 | 1.085 | 0.2024 | 14.4 |
| 18 | 4.53 | 19.4 | 1.195 | 0.2015 | 11.8 |
| 19 | 4.62 | 19.4 | 0.982 | 0.2009 | 8.4 |
| 20 | 4.73 | 19.4 | 1.104 | 0.1545 | 15.1 |
| 21 | 4.83 | 19.3 | 0.923 | 0.1242 | 9.6 |
| 22 | 4.93 | 19.3 | 1.031 | 0.1810 | 10.6 |
| 23 | 5.03 | 19.3 | 0.826 | 0.1196 | 7.6 |
| 24 | 5.13 | 19.2 | 0.838 | 0.2106 | 7.1 |
| 25 | 5.23 | 19.2 | 0.917 | 0.2019 | 7.4 |
| 26 | 5.32 | 19.1 | 0.788 | 0.1932 | 4.5 |
| 27 | 5.41 | 19.1 | 0.886 | 0.1665 | 7.3 |
| 28 | 5.50 | 19.1 | 0.887 | 0.2660 | 4.3 |
| 29 | 5.66 | 19.0 | 0.882 | 0.2875 | 7.1 |
| 30 | 5.77 | 18.9 | 1.115 | 0.2427 | 10.3 |
| 31 | 5.88 | 18.9 | 1.176 | 0.2126 | 9.4 |
| 32 | 5.97 | 18.8 | 1.099 | 0.1435 | 13.7 |
| 33 | 6.05 | 18.8 | 1.187 | 0.1590 | 13.1 |
| 34 | 6.13 | 18.8 | 1.211 | 0.1269 | 13.6 |
| 35 | 6.21 | 18.7 | 1.354 | 0.1307 | 19.7 |
| 36 | 6.31 | 18.7 | 1.221 | 0.1549 | 14.7 |
| 37 | 6.41 | 18.6 | 1.027 | 0.2507 | 9.3 |
| 38 | 6.51 | 18.6 | 1.004 | 0.1402 | 10.0 |
| 39 | 6.62 | 18.5 | 1.223 | 0.1749 | 11.6 |
| 40 | 6.72 | 18.5 | 1.213 | 0.1573 | 12.0 |
| 41 | 6.82 | 18.4 | 1.193 | 0.1746 | 13.3 |
| 42 | 6.93 | 18.3 | 1.266 | 0.2200 | 11.3 |
| 43 | 7.08 | 18.3 | 0.939 | 0.2648 | 5.9 |
| 44 | 7.18 | 18.2 | 0.927 | 0.2272 | 5.7 |
| 45 | 7.29 | 18.2 | 1.017 | 0.2584 | 7.1 |
| 46 | 7.42 | 18.1 | 1.323 | 0.1930 | 13.1 |
| 47 | 7.53 | 18.0 | 1.201 | 0.2270 | 8.7 |
| 48 | 7.63 | 18.0 | 1.210 | 0.1663 | 10.3 |
| 49 | 7.74 | 17.9 | 0.901 | 0.2364 | 4.8 |
| 50 | 7.83 | 17.8 | 0.946 | 0.2141 | 6.5 |
| 51 | 7.94 | 17.8 | 0.844 | 0.1965 | 5.2 |
| 52 | 8.08 | 17.7 | 0.861 | 0.2343 | 5.2 |
| 53 | 8.14 | 17.7 | 0.750 | 0.1945 | 4.0 |
| 54 | 8.22 | 17.6 | 0.836 | 0.1667 | 6.7 |
| 55 | 8.32 | 17.6 | 0.946 | 0.2143 | 4.9 |
| 56 | 8.47 | 17.5 | 0.744 | 0.1838 | 3.9 |
| 57 | 8.60 | 17.4 | 0.858 | 0.1697 | 5.7 |
| 58 | 8.71 | 17.3 | 0.682 | 0.1778 | 3.7 |
| 59 | 8.80 | 17.3 | 0.778 | 0.2068 | 6.2 |
| 60 | 8.90 | 17.2 | 0.811 | 0.2332 | 5.0 |
| 61 | 9.12 | 17.1 | 0.452 | 0.6327 | 1.6 |
| 62 | 9.27 | 17.0 | 0.501 | 0.7174 | 2.3 |
| 63 | 9.39 | 16.9 | 0.659 | 0.6657 | 3.0 |
| 64 | 9.52 | 16.8 | 0.797 | 0.3904 | 2.5 |
| 65 | 10.10 | 16.4 | 0.287 | 0.4581 | 0.8 |
| 66 | 10.29 | 16.3 | 0.535 | 0.3295 | 1.6 |
| 67 | 11.05 | 15.7 | 1.397 | 1.9551 | 1.1 |
| 68 | 11.68 | 15.3 | 1.133 | 1.6614 | 0.8 |
| 69 | 12.22 | 14.9 | 1.063 | 0.7841 | 1.8 |
| 70 | 12.45 | 14.7 | 1.355 | 0.8285 | 3.0 |
| 71 | 12.83 | 14.5 | 1.577 | 0.8007 | 4.7 |
| 72 | 13.51 | 13.9 | 3.148 | 0.7710 | 11.1 |
| 73 | 14.19 | 13.4 | 2.585 | 1.6160 | 3.4 |
| 74 | 14.64 | 13.1 | 3.239 | 1.3478 | 9.0 |
| 75 | 15.24 | 12.6 | 2.134 | 1.8447 | 2.2 |
| 76 | 15.70 | 12.3 | 4.051 | 1.4417 | 10.3 |
| 77 | 16.43 | 11.7 | 3.668 | 1.5394 | 9.1 |
| 78 | 17.03 | 11.3 | 3.081 | 1.5597 | 5.7 |
| 79 | 17.42 | 11.0 | 2.404 | 1.6583 | 2.9 |
| 80 | 17.64 | 10.8 | 2.402 | 1.3271 | 3.4 |
| 81 | 17.82 | 10.7 | 2.518 | 1.8070 | 3.0 |
| 82 | 18.18 | 10.5 | 2.676 | 1.7114 | 2.8 |
| 83 | 18.62 | 10.1 | 2.980 | 1.9114 | 2.9 |
| 84 | 19.10 | 9.8 | 3.450 | 2.1154 | 3.8 |
| 85 | 19.33 | 9.6 | 3.340 | 1.8250 | 4.0 |
| 86 | 19.69 | 9.4 | 3.009 | 1.9311 | 3.0 |
| 87 | 19.92 | 9.2 | 2.256 | 1.6937 | 1.8 |
| 88 | 20.23 | 9.0 | 2.092 | 1.4612 | 1.9 |
| 89 | 20.45 | 8.9 | 2.222 | 1.5151 | 2.0 |
| 90 | 20.65 | 8.8 | 2.262 | 1.7257 | 1.7 |
| 91 | 20.95 | 8.6 | 2.755 | 1.9794 | 2.2 |
| 92 | 21.27 | 8.4 | 2.691 | 1.7069 | 2.5 |
| 93 | 21.77 | 8.0 | 3.530 | 1.8633 | 4.7 |
| 94 | 21.94 | 7.9 | 3.698 | 1.8955 | 4.7 |
| 95 | 22.69 | 7.5 | 1.578 | 2.0785 | 0.7 |
| 96 | 23.13 | 7.2 | 1.421 | 1.7622 | 0.6 |
| 97 | 23.39 | 7.1 | 1.745 | 1.6411 | 1.1 |
| 98 | 23.83 | 6.8 | 1.636 | 1.7306 | 0.9 |
| 99 | 24.10 | 6.7 | 1.436 | 1.7030 | 0.6 |
| 100 | 24.30 | 6.6 | 1.131 | 1.8248 | 0.4 |
| 101 | 24.57 | 6.4 | 1.277 | 1.6695 | 0.5 |
| 102 | 24.76 | 6.3 | 1.539 | 1.5630 | 0.9 |
| 103 | 24.97 | 6.2 | 1.295 | 1.3861 | 0.6 |
| 104 | 25.30 | 6.0 | 1.363 | 1.4028 | 0.7 |
| 105 | 25.65 | 5.8 | 1.552 | 1.3861 | 0.8 |
| 106 | 25.89 | 5.7 | 1.320 | 1.5141 | 0.5 |
| 107 | 26.19 | 5.6 | 2.035 | 1.6237 | 1.0 |
| 108 | 26.41 | 5.5 | 1.955 | 1.5407 | 0.9 |
| 109 | 26.65 | 5.3 | 1.775 | 1.5264 | 0.8 |
| 110 | 26.82 | 5.3 | 1.879 | 1.6059 | 0.9 |
| 111 | 27.02 | 5.2 | 1.870 | 1.6832 | 0.7 |
| 112 | 27.22 | 5.1 | 1.182 | 1.4229 | 0.3 |
| 113 | 27.47 | 5.0 | 1.272 | 1.5880 | 0.3 |
| 114 | 27.66 | 4.9 | 1.514 | 1.7599 | 0.4 |
| 115 | 27.84 | 4.8 | 1.430 | 1.4121 | 0.5 |
| 116 | 28.02 | 4.7 | 1.197 | 1.5790 | 0.3 |
| 117 | 28.19 | 4.6 | 1.507 | 1.5435 | 0.5 |
| 118 | 28.43 | 4.5 | 1.331 | 1.5998 | 0.3 |
| 119 | 28.81 | 4.4 | 1.347 | 1.3103 | 0.5 |
| 120 | 29.03 | 4.3 | 1.459 | 1.5763 | 0.5 |
| 121 | 29.72 | 4.0 | 1.632 | 1.2919 | 0.6 |
| 122 | 29.92 | 3.9 | 1.617 | 1.3035 | 0.5 |
| 123 | 30.66 | 3.7 | 0.626 | 2.2737 | 0.0 |
| 124 | 30.95 | 3.6 | 0.577 | 1.3839 | 0.1 |
| 125 | 31.61 | 3.3 | 0.820 | 1.1323 | 0.2 |
| 126 | 31.99 | 3.2 | 0.690 | 1.1627 | 0.2 |
| 127 | 32.96 | 2.9 | 1.006 | 0.8613 | 0.2 |
| 128 | 33.36 | 2.8 | 1.637 | 1.4068 | 0.5 |
| 129 | 33.82 | 2.7 | 2.529 | 1.7549 | 0.7 |
| 130 | 35.42 | 2.3 | 3.173 | 2.9504 | 0.5 |
| 131 | 38.38 | 1.6 | 3.323 | 2.1726 | 0.5 |
| 132 | 39.26 | 1.5 | 3.276 | 1.7641 | 0.6 |
| 133 | 40.22 | 1.3 | 3.230 | 2.4216 | 0.4 |
| 134 | 40.58 | 1.3 | 2.854 | 3.6961 | 0.2 |
| 135 | 41.30 | 1.2 | 2.995 | 3.1911 | 0.3 |
| 136 | 41.73 | 1.1 | 2.734 | 2.0004 | 0.3 |
| 137 | 41.99 | 1.1 | 2.420 | 4.7113 | 0.1 |
| 138 | 42.25 | 1.1 | 2.659 | 4.1133 | 0.1 |
| 139 | 43.34 | 1.0 | 1.622 | 2.8221 | 0.1 |
| 140 | 43.81 | 0.9 | 1.546 | 2.7770 | 0.1 |
| 141 | 44.24 | 0.9 | 1.586 | 2.8634 | 0.1 |
| 142 | 44.59 | 0.8 | 1.932 | 3.3884 | 0.1 |
| 143 | 44.95 | 0.8 | 2.032 | 3.6992 | 0.1 |
| 144 | 45.34 | 0.8 | 1.880 | 3.7435 | 0.1 |
| 145 | 45.91 | 0.7 | 1.537 | 4.0472 | 0.0 |
| 146 | 46.04 | 0.7 | 1.633 | 3.7752 | 0.0 |
| 147 | 47.36 | 0.6 | 0.081 | 9.9751 | 0.0 |
| 148 | 48.47 | 0.5 | 0.772 | 2.0386 | 0.0 |
| 149 | 53.82 | 0.3 | 0.449 | 3.5433 | 0.0 |
| 150 | 55.06 | 0.2 | 0.918 | 2.1663 | 0.0 |

The heat capacity comes to 1.74 MJ/(m³ K), and the last column to 1.20 W/(m K). The mean mode moves at 1.46 km/s and has a width of 0.67 THz, against a mean spacing between branches of 56.15/150 = 0.37 THz. Weighted by the particle conductivity, the median speed is 2.61 km/s, the median lifetime 1.5 ps and the median mean free path 2.8 nm.

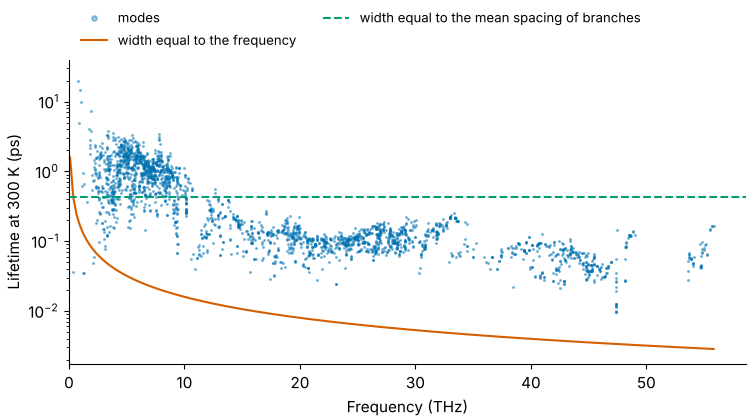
The lifetimes at 300 K of 2,500 modes of S152, picked at random from the mesh's distinct wave vectors. Modes below the dashed line overlap their neighbours, as do some above it where branches crowd. Below the solid line a mode would hardly oscillate, and 5 of those drawn lie there.

#### The conductivity

Conductivities are in W/(m K). x, y and z are the Cartesian axes in which the conventional cell's unit vectors are a = (1.000, 0.000, 0.013), b = (0.000, 1.000, −0.002), c = (0.022, 0.077, 0.997).

| T (K) | xx | yy | zz | yz | xz | xy | Mean as particles | Mean between branches | Mean in total | Width ÷ frequency, capped at 100%, mean by heat capacity |
| --- | --- | --- | --- | --- | --- | --- | --- | --- | --- | --- |
| 50 | 4.267 | 4.197 | 7.543 | −0.051 | −0.188 | −0.086 | 5.259 | 0.077 | 5.336 | 2.0% |
| 100 | 3.796 | 3.130 | 2.907 | −0.041 | 0.010 | −0.026 | 3.038 | 0.240 | 3.278 | 2.3% |
| 150 | 3.205 | 2.620 | 1.880 | −0.031 | 0.026 | −0.013 | 2.205 | 0.363 | 2.568 | 3.1% |
| 200 | 2.780 | 2.312 | 1.486 | −0.025 | 0.027 | −0.008 | 1.728 | 0.465 | 2.192 | 4.1% |
| 300 | 2.291 | 1.975 | 1.226 | −0.018 | 0.024 | −0.004 | 1.204 | 0.626 | 1.830 | 6.2% |
| 400 | 2.032 | 1.795 | 1.164 | −0.014 | 0.021 | −0.003 | 0.927 | 0.737 | 1.664 | 8.3% |
| 500 | 1.867 | 1.677 | 1.149 | −0.011 | 0.019 | −0.002 | 0.754 | 0.810 | 1.564 | 10.4% |
| 600 | 1.747 | 1.589 | 1.144 | −0.009 | 0.017 | −0.001 | 0.636 | 0.857 | 1.493 | 12.4% |
| 750 | 1.613 | 1.487 | 1.138 | −0.007 | 0.014 | −0.001 | 0.516 | 0.897 | 1.413 | 15.4% |
| 900 | 1.512 | 1.407 | 1.130 | −0.006 | 0.012 | −0.001 | 0.433 | 0.916 | 1.349 | 18.3% |

At 300 K the principal values are 1.22, 1.97 and 2.29, and the terms between branches give 34% of the mean. From 300 to 600 K the mean goes as T to the power −0.29, where particles with a classical heat capacity would give −1. The value at 50 K hangs on few modes, and is the least sure.

With the heat capacity C, the mean conductivity gives the diffusivity κ/C, which sets how fast a change of temperature spreads, and the effusivity √(κC), which sets how much heat a surface takes up.

| T (K) | κ (W/(m K)) | C (MJ/(m³ K)) | Diffusivity (mm²/s) | Effusivity (W √s/(m² K)) |
| --- | --- | --- | --- | --- |
| 100 | 3.28 | 0.723 | 4.53 | 1540 |
| 300 | 1.83 | 1.74 | 1.05 | 1780 |
| 600 | 1.49 | 2.44 | 0.612 | 1910 |

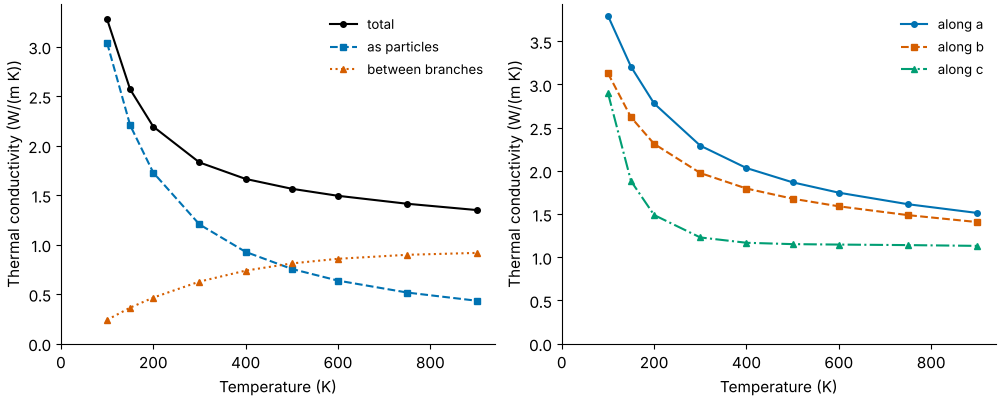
The lattice's thermal conductivity of S152, from the first run (on a mesh, with Lorentzian lines), as the mean over directions with its two parts (left), and in total along the conventional cell's axes (right).

#### Which phonons carry it

| Frequency (THz) | Particle conductivity at 300 K (mW/(m K)) |
| --- | --- |
| 0.00 to 2.81 | 471.7 |
| 2.81 to 5.63 | 312.5 |
| 5.63 to 8.44 | 252.9 |
| 8.44 to 11.25 | 35.7 |
| 11.25 to 14.06 | 25.2 |
| 14.06 to 16.88 | 29.4 |
| 16.88 to 19.69 | 29.8 |
| 19.69 to 22.50 | 24.6 |
| 22.50 to 25.32 | 6.8 |
| 25.32 to 28.13 | 7.5 |
| 28.13 to 30.94 | 2.8 |
| 30.94 to 33.75 | 1.1 |
| 33.75 to 36.57 | 1.1 |
| 36.57 to 39.38 | 0.8 |
| 39.38 to 42.19 | 1.7 |
| 42.19 to 45.01 | 0.5 |
| 45.01 to 47.82 | 0.1 |
| 47.82 to 50.63 | 0.0 |
| 50.63 to 53.44 | 0.0 |
| 53.44 to 56.26 | 0.0 |

| Mean free path up to (nm) | Share of the particle conductivity |
| --- | --- |
| 0.12 | 0.3% |
| 0.24 | 2.0% |
| 0.48 | 7.7% |
| 0.96 | 17.8% |
| 1.9 | 37.8% |
| 3.9 | 58.7% |
| 7.7 | 70.0% |
| 15 | 77.8% |
| 31 | 82.6% |
| 62 | 84.1% |
| 124 | 86.2% |
| 247 | 92.9% |

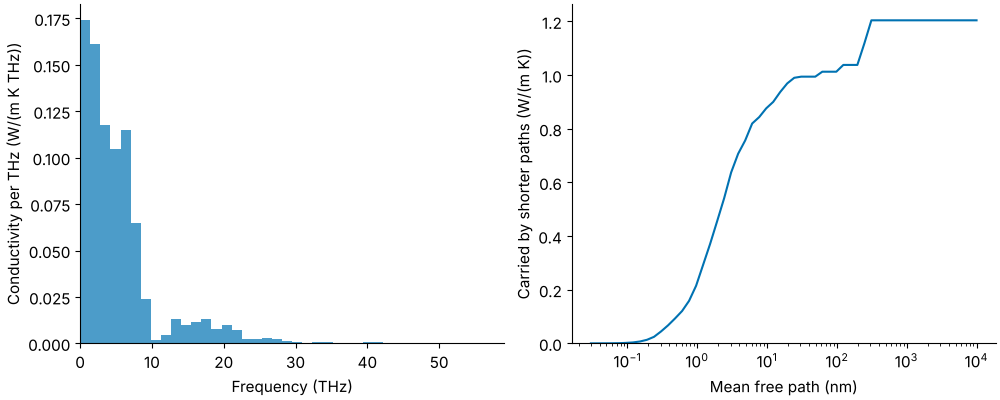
Which phonons of S152 carry the particle part of the conductivity at 300 K, by frequency (left) and accumulated over mean free path (right). Half of it comes from under 3.9 THz, and half from paths shorter than 2.8 nm.

Walls a distance L apart add a rate of about v/L to each mode. This is the mean conductivity with them, taking the terms between branches as unchanged, beside that of an isotopically pure crystal.

| T (K) | Large crystal | L = 10 nm | L = 30 nm | L = 100 nm | L = 1,000 nm | No isotopes |
| --- | --- | --- | --- | --- | --- | --- |
| 100 | 3.28 | 1.25 | 1.73 | 2.18 | 2.83 | 3.47 |
| 300 | 1.83 | 1.40 | 1.55 | 1.65 | 1.79 | 1.86 |
| 600 | 1.49 | 1.34 | 1.39 | 1.44 | 1.48 | 1.50 |

#### Convergence

At 300 K, as means over directions in W/(m K):

| Run | Wave vectors | Range of the constants (Å) | As particles | Between branches | Total |
| --- | --- | --- | --- | --- | --- |
| Main | 135 | 5.42 | 1.204 | 0.626 | 1.830 |
| Coarser mesh | 32 | 5.42 | 0.195 | 0.997 | 1.192 |
| Coarser mesh and shorter range | 32 | 4.45 | 0.195 | 0.998 | 1.192 |

The runs' differences give an error bar on the mean at 300 K. Where the finer mesh gives more, what a mesh misses is taken to go as its spacing.

| Source | Arithmetic | Change (W/(m K)) |
| --- | --- | --- |
| Mesh, carried on to an endless one | (1.830 − 1.192)/(∛(135/32) − 1) | 1.036 |
| Range of the constants | 1.192 − 1.192 | 0.000 |

The root of the sum of their squares is 1.036 W/(m K).

A finite mesh misses the longest sound waves, and relaxation times treat collisions that keep the crystal momentum as if they resisted the flow. Both tend to make the value too low, and leaving out four-phonon scattering and defects makes it too high.

### The polymorph's values

At 300 K the mean is 1.8 ± 1.0 W/(m K). That bar is the mean's alone, and covers the mesh and the range of the third-order constants, but those constants weren't tested against DFT for S152. It doesn't cover the harmonic supercell's size, four-phonon scattering, the shift of frequencies with temperature or defects, which may matter more.

At 300 K S152 conducts 2.29, 1.97 and 1.23 W/(m K) along its conventional axes a, b and c. Half of its particle part comes from mean free paths under 2.8 nm, and grains of 30 nm would bring the mean down to 1.55 W/(m K).

In S152 a coarser mesh changes the value at 300 K by −35%, so it isn't converged to better than that. For these phonons DFT's structure of S152 was relaxed afresh in the learned potential, which changed it by −0.9% in volume and up to 0.33 Å in an atom's place. The phonons are those of the result, which can differ from the search's structure too. With the force constants interpolated between the supercell's own wave vectors, S152 has imaginary modes down to 1.37i THz, which are left out of any sum that meets them. At q = (1/2, 0, 0) in the conventional cell's reciprocal axes, interpolation gives 1.37i THz, and a supercell that holds that wave vector gives 1.20i THz. So the structure may distort when cold, and values that hang on the lowest modes are unsure. In S152 52% of the rms force at 600 K isn't harmonic, so its values at that temperature and above are rough. For Ca in S152 42% of the rms force isn't harmonic at 100 K, so that element's motion is rough from there. No separate long-range electric term is added to the phonons, so the splitting of longitudinal from transverse optical modes is missing at Γ and rough near it. The values are for a perfect crystal, and assume that the phase survives at each temperature.



## Inelastic neutron scattering of polymorph S152

The phonons here are calculated in the learned interatomic potential that was used for the structure search.

A neutron that creates a phonon loses that phonon's energy, so the scattering at each momentum transfer Q maps the spectrum. For one mode of angular frequency ω and eigenvector e, the strength is |Σ b·exp(−Q·U·Q/2)·(Q·e)/√m|²·(n + 1)·ħ/(2ω). Σ runs over the primitive cell's N atoms, b is the natural element's coherent scattering length in pymatgen's table, U the atom's mean square displacement, m its mass and n the mode's occupation. The dynamical matrix is taken at Q with the atoms' positions in its phases, so e already holds the phase factor through which the atoms interfere. S(Q, E) is the sum of the strengths in an energy bin, averaged over the directions of Q, and divided by N and by the bin's width. Modes under 0.1 THz are left out.

### Polymorph S152

The phonons are the learned potential's, from a supercell of 3300 atoms. In each of 40 shells of Q, 0.25 1/Å thick, 100 vectors were drawn at random. The table gives S(Q, E) in thousandths of fm² per meV and atom, averaged over ranges of Q in 1/Å. Empty rows are skipped. Below the optical modes the scattering comes from few of the vectors, and is the least sure. Warming fills the low modes, but its thermal factor also weakens every one-phonon line, so the warm spectrum can lie under the cold one at high energies.

| Energy (meV) | 20 K, Q 0 to 2 | 20 K, Q 2 to 4 | 20 K, Q 4 to 6 | 20 K, Q 6 to 8 | 20 K, Q 8 to 10 | 300 K, Q 2 to 10 |
| --- | --- | --- | --- | --- | --- | --- |
| 0.0 to 2.6 | 0.1 | 3.2 | 2.2 | 5.9 | 12.6 | 43.7 |
| 2.6 to 5.2 | 0.1 | 4.3 | 11.7 | 14.2 | 16.9 | 50.9 |
| 5.2 to 7.8 | 0.2 | 7.3 | 13.4 | 21.5 | 31.6 | 52.9 |
| 7.8 to 10.4 | 0.3 | 9.4 | 18.2 | 24.8 | 38.3 | 51.7 |
| 10.4 to 13.0 | 0.7 | 11.1 | 24.3 | 41.0 | 60.4 | 63.1 |
| 13.0 to 15.6 | 1.4 | 15.1 | 35.9 | 58.1 | 86.4 | 76.7 |
| 15.6 to 18.2 | 1.1 | 13.3 | 30.7 | 47.7 | 79.1 | 61.7 |
| 18.2 to 20.8 | 1.3 | 11.9 | 30.4 | 51.0 | 72.4 | 55.0 |
| 20.8 to 23.3 | 1.3 | 15.5 | 35.0 | 53.6 | 82.3 | 57.7 |
| 23.3 to 25.9 | 1.8 | 15.9 | 37.7 | 53.0 | 85.8 | 56.4 |
| 25.9 to 28.5 | 1.3 | 11.6 | 26.3 | 37.9 | 61.0 | 37.5 |
| 28.5 to 31.1 | 1.1 | 12.3 | 28.2 | 38.5 | 57.6 | 35.0 |
| 31.1 to 33.7 | 1.1 | 9.8 | 22.0 | 34.3 | 47.5 | 28.0 |
| 33.7 to 36.3 | 1.1 | 9.2 | 22.2 | 34.4 | 45.6 | 27.2 |
| 36.3 to 38.9 | 0.9 | 6.4 | 17.1 | 27.2 | 38.1 | 20.7 |
| 38.9 to 41.5 | 0.1 | 0.5 | 1.4 | 2.6 | 2.8 | 1.7 |
| 41.5 to 44.1 | 0.4 | 2.4 | 5.9 | 10.0 | 12.6 | 6.7 |
| 44.1 to 46.7 | 0.5 | 5.1 | 9.7 | 10.9 | 9.0 | 6.3 |
| 46.7 to 49.3 | 1.6 | 12.9 | 21.2 | 20.5 | 15.0 | 11.5 |
| 49.3 to 51.9 | 1.6 | 13.6 | 22.1 | 19.6 | 14.3 | 11.4 |
| 51.9 to 54.5 | 0.7 | 6.9 | 11.5 | 11.2 | 7.4 | 6.4 |
| 54.5 to 57.1 | 0.1 | 2.3 | 4.6 | 4.8 | 4.0 | 3.3 |
| 57.1 to 59.7 | 0.1 | 1.9 | 4.0 | 5.9 | 4.8 | 3.3 |
| 59.7 to 62.3 | 0.2 | 4.6 | 9.1 | 7.7 | 6.3 | 5.7 |
| 62.3 to 64.8 | 0.3 | 6.2 | 14.3 | 13.4 | 12.0 | 9.1 |
| 64.8 to 67.4 | 1.9 | 20.0 | 37.0 | 38.3 | 29.8 | 24.8 |
| 67.4 to 70.0 | 1.3 | 17.1 | 29.0 | 30.4 | 24.3 | 19.5 |
| 70.0 to 72.6 | 0.8 | 11.4 | 22.3 | 21.0 | 18.5 | 14.1 |
| 72.6 to 75.2 | 0.9 | 11.3 | 18.5 | 21.6 | 17.1 | 13.1 |
| 75.2 to 77.8 | 1.0 | 13.6 | 22.9 | 24.0 | 20.5 | 15.8 |
| 77.8 to 80.4 | 1.1 | 16.5 | 29.1 | 29.8 | 24.6 | 19.5 |
| 80.4 to 83.0 | 1.3 | 14.8 | 27.8 | 28.0 | 23.3 | 18.3 |
| 83.0 to 85.6 | 1.2 | 14.6 | 23.4 | 24.7 | 21.6 | 16.4 |
| 85.6 to 88.2 | 1.1 | 13.8 | 25.5 | 25.8 | 22.3 | 17.1 |
| 88.2 to 90.8 | 1.4 | 12.6 | 23.8 | 24.9 | 22.4 | 16.4 |
| 90.8 to 93.4 | 1.2 | 13.3 | 20.8 | 26.0 | 20.9 | 15.9 |
| 93.4 to 96.0 | 1.2 | 11.0 | 19.9 | 22.9 | 17.4 | 13.9 |
| 96.0 to 98.6 | 1.2 | 10.1 | 19.9 | 20.6 | 17.9 | 13.5 |
| 98.6 to 101.2 | 1.7 | 13.3 | 27.8 | 32.1 | 26.8 | 19.0 |
| 101.2 to 103.8 | 1.5 | 10.6 | 23.1 | 28.1 | 23.3 | 16.4 |
| 103.8 to 106.4 | 2.8 | 13.2 | 24.1 | 28.7 | 24.9 | 18.2 |
| 106.4 to 108.9 | 1.9 | 10.0 | 19.5 | 24.1 | 20.3 | 14.4 |
| 108.9 to 111.5 | 3.4 | 14.2 | 25.9 | 32.2 | 26.8 | 19.3 |
| 111.5 to 114.1 | 4.1 | 14.0 | 26.6 | 33.6 | 28.0 | 19.8 |
| 114.1 to 116.7 | 4.1 | 14.3 | 26.9 | 34.0 | 27.8 | 19.9 |
| 116.7 to 119.3 | 3.7 | 9.3 | 19.5 | 25.3 | 19.4 | 14.0 |
| 119.3 to 121.9 | 3.3 | 9.7 | 19.3 | 27.3 | 21.3 | 14.7 |
| 121.9 to 124.5 | 1.5 | 4.4 | 10.5 | 13.5 | 9.6 | 7.6 |
| 124.5 to 127.1 | 1.3 | 3.5 | 7.0 | 9.2 | 7.5 | 5.1 |
| 127.1 to 129.7 | 2.6 | 7.3 | 13.8 | 15.8 | 13.2 | 8.1 |
| 129.7 to 132.3 | 1.0 | 5.4 | 11.2 | 15.0 | 12.0 | 8.9 |
| 132.3 to 134.9 | 0.7 | 4.5 | 8.2 | 10.9 | 10.3 | 6.6 |
| 134.9 to 137.5 | 0.7 | 4.1 | 7.5 | 10.2 | 8.9 | 6.0 |
| 137.5 to 140.1 | 0.7 | 3.9 | 7.8 | 9.4 | 8.8 | 5.7 |
| 140.1 to 142.7 | 0.4 | 2.7 | 4.9 | 6.4 | 5.7 | 3.5 |
| 142.7 to 145.3 | 0.3 | 1.5 | 2.8 | 3.4 | 2.9 | 1.9 |
| 145.3 to 147.9 | 0.2 | 0.8 | 1.1 | 1.8 | 2.0 | 1.0 |
| 147.9 to 150.5 | 0.1 | 0.6 | 0.8 | 1.0 | 0.9 | 0.5 |
| 150.5 to 153.0 | 0.1 | 0.5 | 1.8 | 2.0 | 1.4 | 1.0 |
| 153.0 to 155.6 | 0.0 | 0.8 | 1.2 | 1.5 | 1.6 | 1.0 |
| 155.6 to 158.2 | 0.1 | 1.2 | 3.1 | 3.1 | 2.8 | 2.1 |
| 158.2 to 160.8 | 0.0 | 1.5 | 3.1 | 3.9 | 3.7 | 2.5 |
| 160.8 to 163.4 | 0.1 | 1.5 | 3.7 | 4.5 | 3.7 | 2.8 |
| 163.4 to 166.0 | 0.2 | 3.2 | 6.5 | 8.1 | 7.9 | 5.1 |
| 166.0 to 168.6 | 0.4 | 5.1 | 10.6 | 12.8 | 12.6 | 8.1 |
| 168.6 to 171.2 | 0.4 | 4.4 | 10.9 | 12.1 | 11.7 | 7.9 |
| 171.2 to 173.8 | 1.0 | 7.3 | 14.5 | 19.3 | 18.9 | 12.0 |
| 173.8 to 176.4 | 0.6 | 4.3 | 9.3 | 11.4 | 11.8 | 7.3 |
| 176.4 to 179.0 | 0.7 | 3.6 | 7.4 | 8.8 | 9.0 | 5.7 |
| 179.0 to 181.6 | 0.4 | 2.3 | 4.4 | 5.8 | 5.4 | 3.6 |
| 181.6 to 184.2 | 0.8 | 3.2 | 7.3 | 9.5 | 9.2 | 5.8 |
| 184.2 to 186.8 | 1.0 | 4.0 | 7.5 | 10.9 | 10.1 | 6.5 |
| 186.8 to 189.4 | 1.5 | 4.7 | 10.4 | 15.2 | 13.5 | 8.7 |
| 189.4 to 192.0 | 1.6 | 4.2 | 9.5 | 13.9 | 12.1 | 7.9 |
| 192.0 to 194.5 | 1.1 | 2.8 | 6.2 | 9.2 | 7.7 | 5.1 |
| 194.5 to 197.1 | 0.7 | 1.7 | 4.9 | 6.5 | 5.5 | 3.6 |
| 220.5 to 223.1 | 0.4 | 1.6 | 3.2 | 4.2 | 3.5 | 2.0 |
| 223.1 to 225.7 | 0.2 | 0.9 | 1.3 | 1.6 | 1.5 | 0.8 |
| 225.7 to 228.3 | 0.3 | 1.4 | 2.8 | 3.7 | 3.0 | 1.7 |
| 228.3 to 230.9 | 0.1 | 0.8 | 1.1 | 1.5 | 1.3 | 0.7 |
| 230.9 to 233.5 | 0.0 | 0.2 | 0.3 | 0.2 | 0.4 | 0.2 |

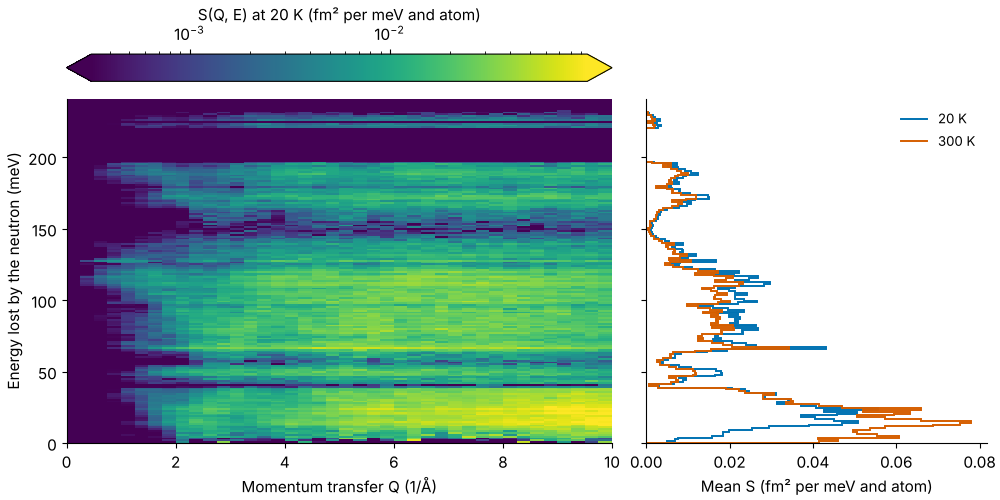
The coherent one-phonon scattering by a powder of S152 at 20 K (left, on a logarithmic scale), and its mean over Q from 2 to 10 1/Å at two temperatures (right). The speckle comes from sampling 100 vectors in each shell of Q.

These are the peaks of the mean spectrum at 20 K. A peak is a bin, 1.30 meV wide, that stands over three combined standard errors above the dip between it and any higher one. The search starts after the first bin that lies wholly above 0.1 THz, and at most the ten highest are listed.

| Energy (meV) | THz | S (fm² per meV and atom) | Standard error of S over ten batches of directions |
| --- | --- | --- | --- |
| 14.9 | 3.61 | 0.0509 | ±0.0009 |
| 21.4 | 5.17 | 0.0506 | ±0.0010 |
| 24.0 | 5.80 | 0.0555 | ±0.0013 |
| 66.8 | 16.15 | 0.0432 | ±0.0008 |
| 79.8 | 19.29 | 0.0269 | ±0.0007 |
| 82.4 | 19.91 | 0.0263 | ±0.0005 |
| 92.7 | 22.42 | 0.0235 | ±0.0007 |
| 99.2 | 23.99 | 0.0265 | ±0.0008 |
| 112.2 | 27.13 | 0.0297 | ±0.0008 |
| 116.1 | 28.07 | 0.0269 | ±0.0004 |

### Limits

As a test, six supercells were drawn from the harmonic phonons' own distribution of displacements, with zero-point motion. This is the rms force that the harmonic constants miss in them, as a share of the whole, at the first of 100, 300 and 600 K where it passes 40%. The test's supercell is smaller than the phonons', and has harmonic constants of its own. A large share need not shift an element's mean frequency much.

| T (K) | All atoms of S152 | H | Mg | S | Ca |
| --- | --- | --- | --- | --- | --- |
| 100 | 31% | 26% | 37% | 15% | 42% |
| 600 | 52% | 51% | 45% | 28% | 63% |

The bars cover the sampling alone. Incoherent scattering, absorption, scattering by several phonons and the modes' widths are left out, as is which Q and E an instrument can reach. For these phonons DFT's structure of S152 was relaxed afresh in the learned potential, which changed it by −0.9% in volume and up to 0.33 Å in an atom's place. The phonons are those of the result, which can differ from the search's structure too. With the force constants interpolated between the supercell's own wave vectors, S152 has imaginary modes down to 1.37i THz, which are left out of any sum that meets them. At q = (1/2, 0, 0) in the conventional cell's reciprocal axes, interpolation gives 1.37i THz, and a supercell that holds that wave vector gives 1.20i THz. So the structure may distort when cold, and values that hang on the lowest modes are unsure. In S152 52% of the rms force at 600 K isn't harmonic, so its values at that temperature and above are rough. For Ca in S152 42% of the rms force isn't harmonic at 100 K, so that element's motion is rough from there. No separate long-range electric term is added to the phonons, so the splitting of longitudinal from transverse optical modes is missing at Γ and rough near it. Ordinary hydrogen scatters mostly incoherently, so a measured spectrum would follow its own motion instead.

## Powder patterns and thermal motion of polymorph S152

DFT here is VASP in r²SCAN+rVV10.

The phonons here are calculated in the learned interatomic potential that was used for the structure search.

A powder pattern is how a laboratory would recognise the phase. The lines' places follow from the cell by Bragg's law, λ = 2d sin θ, and their strengths from the structure factor F = Σ f·exp(−2π² g·U·g)·exp(2πi g·r), summed over the atoms. Here g is the reciprocal vector of length 1/d, r an atom's place, U its tensor of mean square displacements, and f its scattering strength. For X-rays f starts at the atomic number and falls with sin θ/λ, and for neutrons it's a fixed length, which doesn't grow with the atomic number. Both come from standard tables for neutral, natural atoms. The wavelength is set to λ = 1.5406 Å (copper Kα₁) throughout.

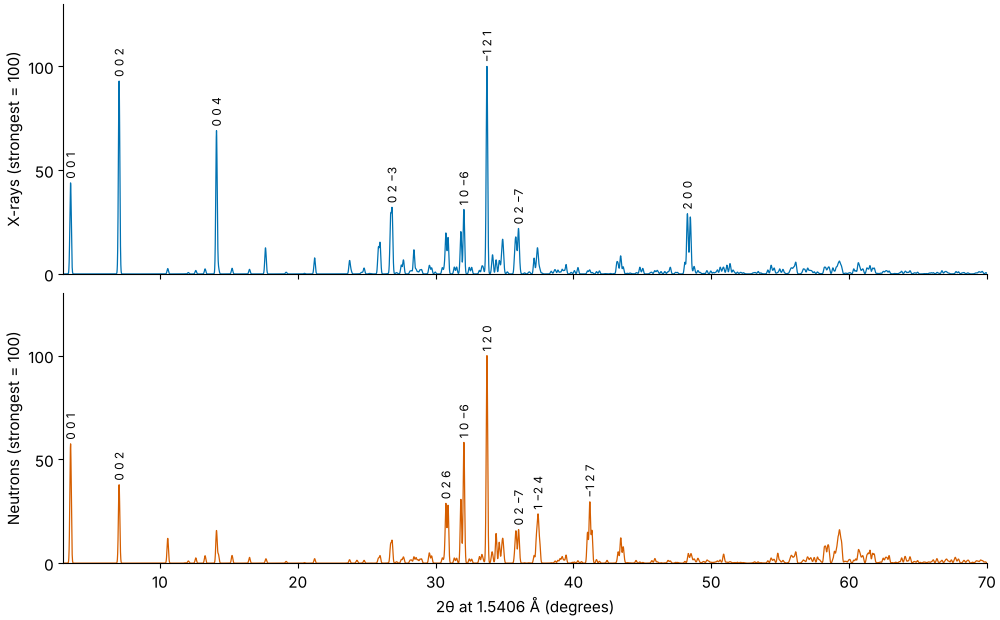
The calculated powder pattern of S152, for X-rays (top) and neutrons (bottom). Lines are given a full width of 0.12°, and some strong peaks are labelled, in the conventional cell of S152, by the reflection that adds the most at their top.

### Polymorph S152

DFT's static cell, in P1, has a = 3.721, b = 7.403 and c = 24.974 Å, with α = 85.5°, β = 89.5° and γ = 90.0°. The thermal strain comes from the learned potential's phonons in twelve strained cells. To first order it is the elastic compliance times Σ E·γ/V, where E is a mode's energy with its zero-point part, γ its Grüneisen tensor and V the volume. At 300 K that gives 1.26%, 1.37% and 0.80% along a, b and c. The cell then has a = 3.768, b = 7.504 and c = 25.174 Å, with α = 85.4°, β = 89.6° and γ = 90.0°, which is 3.5% larger in volume. The fractional coordinates are left as DFT's.

#### Thermal motion

An atom of mass m has U = Σ E·e·e*/(m·ω²), averaged over the mesh's wave vectors and summed over the branches, where E is a mode's energy with its zero-point part and e the atom's part of its eigenvector. These come from the learned potential's harmonic phonons, on a mesh of 16×8×2. A finite mesh misses a little of the longest waves' motion. At 300 K the distinct sites have the following, in Å², with B = 8π²U for the mean.

| Element and Wyckoff letter | x | y | z | Least U | Middle | Greatest | Mean U | B |
| --- | --- | --- | --- | --- | --- | --- | --- | --- |
| H a | 0.1156 | 0.6407 | 0.1384 | 0.0308 | 0.0310 | 0.0319 | 0.0312 | 2.47 |
| H a | 0.1037 | 0.5949 | 0.3050 | 0.0196 | 0.0576 | 0.0762 | 0.0511 | 4.04 |
| H a | 0.1510 | 0.3013 | 0.5363 | 0.0159 | 0.0323 | 0.0362 | 0.0281 | 2.22 |
| H a | 0.1434 | 0.2678 | 0.6614 | 0.0161 | 0.0307 | 0.0426 | 0.0298 | 2.35 |
| H a | 0.6286 | 0.1997 | 0.9173 | 0.0293 | 0.0306 | 0.0311 | 0.0303 | 2.39 |
| H a | 0.6201 | 0.4819 | 0.0628 | 0.0212 | 0.0258 | 0.0320 | 0.0263 | 2.08 |
| H a | 0.1112 | 0.8679 | 0.2113 | 0.0169 | 0.0274 | 0.0283 | 0.0242 | 1.91 |
| H a | 0.6499 | 0.5513 | 0.5365 | 0.0159 | 0.0323 | 0.0357 | 0.0280 | 2.21 |
| H a | 0.6433 | 0.5180 | 0.6615 | 0.0162 | 0.0309 | 0.0402 | 0.0291 | 2.30 |
| H a | 0.1328 | 0.2186 | 0.8464 | 0.0164 | 0.0251 | 0.0276 | 0.0230 | 1.82 |
| H a | 0.6112 | 0.6213 | 0.2107 | 0.0176 | 0.0250 | 0.0288 | 0.0238 | 1.88 |
| H a | 0.6472 | 0.2847 | 0.5989 | 0.0182 | 0.0641 | 0.0658 | 0.0494 | 3.90 |
| H a | 0.6381 | 0.2426 | 0.7537 | 0.0156 | 0.0706 | 0.0779 | 0.0547 | 4.32 |
| H a | 0.1241 | 0.3577 | 0.9941 | 0.0208 | 0.0260 | 0.0330 | 0.0266 | 2.10 |
| H a | 0.6328 | 0.4659 | 0.8455 | 0.0163 | 0.0275 | 0.0279 | 0.0239 | 1.89 |
| H a | 0.1002 | 0.0958 | 0.3034 | 0.0198 | 0.0562 | 0.0659 | 0.0473 | 3.74 |
| H a | 0.1510 | 0.8010 | 0.5363 | 0.0159 | 0.0320 | 0.0350 | 0.0276 | 2.18 |
| H a | 0.1433 | 0.7678 | 0.6617 | 0.0162 | 0.0307 | 0.0387 | 0.0286 | 2.26 |
| H a | 0.1241 | 0.0006 | 0.9941 | 0.0208 | 0.0260 | 0.0331 | 0.0266 | 2.10 |
| H a | 0.1112 | 0.3743 | 0.2113 | 0.0169 | 0.0274 | 0.0283 | 0.0242 | 1.91 |
| H a | 0.6507 | 0.0512 | 0.5365 | 0.0159 | 0.0317 | 0.0350 | 0.0275 | 2.17 |
| H a | 0.6433 | 0.0176 | 0.6614 | 0.0163 | 0.0304 | 0.0399 | 0.0289 | 2.28 |
| H a | 0.1329 | 0.7190 | 0.8446 | 0.0159 | 0.0279 | 0.0315 | 0.0251 | 1.98 |
| H a | 0.6107 | 0.1210 | 0.2120 | 0.0171 | 0.0296 | 0.0314 | 0.0260 | 2.06 |
| H a | 0.6472 | 0.7844 | 0.5990 | 0.0185 | 0.0606 | 0.0611 | 0.0467 | 3.69 |
| H a | 0.6381 | 0.7432 | 0.7549 | 0.0160 | 0.0655 | 0.0700 | 0.0505 | 3.99 |
| H a | 0.6201 | 0.8398 | 0.0628 | 0.0212 | 0.0258 | 0.0321 | 0.0264 | 2.08 |
| H a | 0.6328 | 0.9717 | 0.8456 | 0.0163 | 0.0275 | 0.0279 | 0.0239 | 1.89 |
| Mg a | 0.6340 | 0.2240 | 0.8260 | 0.0087 | 0.0090 | 0.0100 | 0.0092 | 0.73 |
| Mg a | 0.1097 | 0.6153 | 0.2331 | 0.0092 | 0.0103 | 0.0124 | 0.0107 | 0.84 |
| Mg a | 0.6523 | 0.3064 | 0.5166 | 0.0084 | 0.0085 | 0.0102 | 0.0090 | 0.71 |
| Mg a | 0.6421 | 0.2623 | 0.6820 | 0.0092 | 0.0092 | 0.0094 | 0.0092 | 0.73 |
| Mg a | 0.6339 | 0.7236 | 0.8279 | 0.0087 | 0.0094 | 0.0106 | 0.0096 | 0.76 |
| Mg a | 0.1095 | 0.1159 | 0.2310 | 0.0099 | 0.0101 | 0.0128 | 0.0109 | 0.86 |
| Mg a | 0.6522 | 0.8068 | 0.5165 | 0.0084 | 0.0085 | 0.0102 | 0.0090 | 0.71 |
| Mg a | 0.6420 | 0.7621 | 0.6830 | 0.0092 | 0.0093 | 0.0097 | 0.0094 | 0.74 |
| S a | 0.6624 | 0.3334 | 0.4185 | 0.0076 | 0.0081 | 0.0113 | 0.0090 | 0.71 |
| S a | 0.1169 | 0.1469 | 0.1150 | 0.0065 | 0.0082 | 0.0096 | 0.0081 | 0.64 |
| S a | 0.6271 | 0.6931 | 0.9415 | 0.0063 | 0.0080 | 0.0089 | 0.0077 | 0.61 |
| S a | 0.6625 | 0.8346 | 0.4184 | 0.0076 | 0.0081 | 0.0113 | 0.0090 | 0.71 |
| Ca a | 0.1292 | 0.4460 | 0.9078 | 0.0075 | 0.0078 | 0.0093 | 0.0082 | 0.65 |
| Ca a | 0.6149 | 0.8815 | 0.1499 | 0.0078 | 0.0082 | 0.0097 | 0.0085 | 0.67 |
| Ca a | 0.1649 | 0.5921 | 0.3885 | 0.0076 | 0.0081 | 0.0200 | 0.0119 | 0.94 |
| Ca a | 0.1471 | 0.5349 | 0.5996 | 0.0095 | 0.0152 | 0.0153 | 0.0133 | 1.05 |
| Ca a | 0.1218 | 0.6686 | 0.0338 | 0.0079 | 0.0090 | 0.0152 | 0.0107 | 0.84 |
| Ca a | 0.1291 | 0.9583 | 0.9078 | 0.0075 | 0.0078 | 0.0093 | 0.0082 | 0.65 |
| Ca a | 0.6148 | 0.3936 | 0.1499 | 0.0078 | 0.0082 | 0.0097 | 0.0085 | 0.67 |
| Ca a | 0.1648 | 0.0926 | 0.3870 | 0.0077 | 0.0080 | 0.0200 | 0.0119 | 0.94 |
| Ca a | 0.1471 | 0.0338 | 0.5996 | 0.0094 | 0.0153 | 0.0158 | 0.0135 | 1.07 |
| Ca a | 0.6223 | 0.1710 | 0.0247 | 0.0078 | 0.0092 | 0.0147 | 0.0106 | 0.83 |

| T (K) | Mean U of H | Mean U of Mg | Mean U of S | Mean U of Ca |
| --- | --- | --- | --- | --- |
| 0 | 0.0225 | 0.0034 | 0.0027 | 0.0028 |
| 100 | 0.0240 | 0.0044 | 0.0037 | 0.0043 |
| 200 | 0.0273 | 0.0068 | 0.0060 | 0.0073 |
| 300 | 0.0318 | 0.0096 | 0.0085 | 0.0105 |
| 400 | 0.0370 | 0.0125 | 0.0110 | 0.0139 |
| 600 | 0.0489 | 0.0185 | 0.0163 | 0.0206 |
| 900 | 0.0684 | 0.0275 | 0.0243 | 0.0307 |

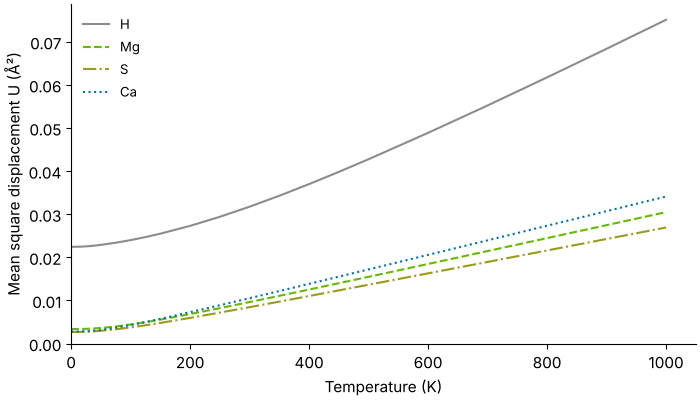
The harmonic mean square displacement along one direction in S152, averaged over directions and over each element's atoms. What remains at 0 K is zero-point motion.

#### The strongest X-ray line, worked through

For 0 0 2, d = 12.5470 Å, so 2θ = 7.04° and sin θ/λ = 0.0399 per Å. Each element's sum is over its atoms in the calculated cell of 50, and holds their phases and thermal factors.

| Element | f (electrons) | Sum, real part | Imaginary part |
| --- | --- | --- | --- |
| H | 0.97 | −2.327 | 5.389 |
| Mg | 11.68 | −2.447 | 0.714 |
| S | 15.67 | 1.903 | −1.385 |
| Ca | 19.40 | 2.994 | 0.715 |

Adding f times each sum gives |F| = 57.3 electrons. The line's strength is |F|² times the number of equivalent reflections, 2, times the Lorentz and polarisation factor (1 + cos²2θ)/(sin²θ·cos θ) = 527.6. Neutrons have the same form without the factor 1 + cos²2θ.

#### Lines

From 2θ = 3.1° to 70°, 253 distinct reflections reach 1% of the strongest for X-rays or for neutrons. These are the 150 strongest. Reflections that overlap are listed apart.

| h k l | d (Å) | 2θ (°) | Equivalents | X-ray F (electrons) | X-ray strength (strongest = 100) | Neutron F (fm) | Neutron strength (strongest = 100) |
| --- | --- | --- | --- | --- | --- | --- | --- |
| 0 0 1 | 25.0940 | 3.52 | 2 | 19.7 | 47.2 | 14.0 | 100.0 |
| 0 0 2 | 12.5470 | 7.04 | 2 | 57.3 | 100.0 | 22.6 | 65.7 |
| 0 0 3 | 8.3647 | 10.57 | 2 | 14.4 | 2.8 | 19.1 | 20.8 |
| 0 1 −1 | 7.0177 | 12.60 | 2 | 13.8 | 1.8 | 10.4 | 4.4 |
| 0 1 2 | 6.6628 | 13.28 | 2 | 17.6 | 2.6 | 13.1 | 6.2 |
| 0 0 4 | 6.2735 | 14.11 | 2 | 99.6 | 74.3 | 29.0 | 27.2 |
| 0 1 −2 | 6.2116 | 14.25 | 2 | 20.5 | 3.1 | 14.9 | 7.0 |
| 0 1 3 | 5.8105 | 15.24 | 2 | 21.5 | 2.9 | 15.2 | 6.4 |
| 0 1 −3 | 5.3679 | 16.50 | 2 | 20.9 | 2.4 | 14.3 | 4.8 |
| 0 0 5 | 5.0188 | 17.66 | 2 | 50.9 | 12.3 | 5.6 | 0.6 |
| 0 1 4 | 5.0071 | 17.70 | 2 | 19.2 | 1.7 | 12.4 | 3.2 |
| 0 0 6 | 4.1823 | 21.23 | 2 | 50.8 | 8.3 | 16.1 | 3.8 |
| 0 2 1 | 3.7432 | 23.75 | 2 | 36.6 | 3.4 | 10.8 | 1.4 |
| 0 2 0 | 3.7403 | 23.77 | 2 | 35.8 | 3.3 | 11.6 | 1.6 |
| 0 0 7 | 3.5849 | 24.82 | 2 | 36.1 | 3.0 | 14.8 | 2.3 |
| 1 0 3 | 3.4437 | 25.85 | 2 | 78.1 | 13.1 | 19.9 | 3.9 |
| 1 0 −3 | 3.4276 | 25.97 | 2 | 86.0 | 15.7 | 25.0 | 6.1 |
| 0 2 4 | 3.3314 | 26.74 | 2 | 118.1 | 27.8 | 39.7 | 14.7 |
| 0 2 −3 | 3.3176 | 26.85 | 2 | 125.8 | 31.3 | 43.2 | 17.2 |
| 1 0 4 | 3.2392 | 27.51 | 2 | 48.9 | 4.5 | 18.5 | 3.0 |
| 1 0 −4 | 3.2214 | 27.67 | 2 | 56.6 | 5.9 | 18.6 | 3.0 |
| 0 0 8 | 3.1367 | 28.43 | 2 | 82.3 | 11.9 | 25.1 | 5.2 |
| 0 2 5 | 3.1204 | 28.58 | 2 | 37.6 | 2.4 | 23.7 | 4.6 |
| 0 2 −4 | 3.1058 | 28.72 | 2 | 25.8 | 1.1 | 18.8 | 2.9 |
| 1 −1 3 | 3.0902 | 28.87 | 2 | 34.3 | 2.0 | 19.8 | 3.1 |
| 1 1 −3 | 3.0780 | 28.99 | 2 | 36.0 | 2.2 | 20.6 | 3.4 |
| 1 0 5 | 3.0224 | 29.53 | 2 | 38.1 | 2.3 | 27.0 | 5.6 |
| 1 1 4 | 3.0178 | 29.58 | 2 | 40.2 | 2.6 | 22.4 | 3.9 |
| −1 1 4 | 3.0039 | 29.72 | 2 | 41.4 | 2.7 | 22.8 | 4.0 |
| 1 −1 4 | 2.9292 | 30.49 | 2 | 46.3 | 3.2 | 24.6 | 4.4 |
| 1 1 −4 | 2.9155 | 30.64 | 2 | 46.9 | 3.3 | 24.5 | 4.3 |
| 0 2 6 | 2.9053 | 30.75 | 2 | 118.5 | 20.8 | 83.2 | 49.3 |
| 0 2 −5 | 2.8909 | 30.91 | 2 | 113.2 | 18.7 | 82.5 | 48.1 |
| 1 1 5 | 2.8500 | 31.36 | 2 | 50.0 | 3.5 | 25.0 | 4.3 |
| −1 1 5 | 2.8352 | 31.53 | 2 | 50.4 | 3.6 | 24.7 | 4.1 |
| 1 0 6 | 2.8082 | 31.84 | 2 | 124.9 | 21.4 | 89.4 | 53.3 |
| 1 0 −6 | 2.7908 | 32.04 | 2 | 124.6 | 21.0 | 96.0 | 60.7 |
| 0 0 9 | 2.7882 | 32.08 | 2 | 101.5 | 13.9 | 82.8 | 45.1 |
| 1 −1 5 | 2.7570 | 32.45 | 2 | 50.9 | 3.4 | 23.4 | 3.5 |
| 1 1 −5 | 2.7429 | 32.62 | 2 | 51.1 | 3.4 | 22.9 | 3.3 |
| 0 2 7 | 2.6975 | 33.18 | 2 | 38.4 | 1.9 | 29.9 | 5.5 |
| 0 2 −6 | 2.6839 | 33.36 | 2 | 42.2 | 2.2 | 33.1 | 6.7 |
| 1 1 6 | 2.6764 | 33.45 | 2 | 49.0 | 3.0 | 20.5 | 2.5 |
| −1 1 6 | 2.6617 | 33.64 | 2 | 49.0 | 2.9 | 19.9 | 2.4 |
| 1 2 1 | 2.6565 | 33.71 | 2 | 145.1 | 25.5 | 82.9 | 41.2 |
| 1 −2 0 | 2.6550 | 33.73 | 2 | 150.1 | 27.3 | 85.6 | 43.9 |
| −1 2 1 | 2.6547 | 33.74 | 2 | 152.4 | 28.1 | 87.0 | 45.4 |
| 1 2 0 | 2.6542 | 33.74 | 2 | 153.1 | 28.4 | 88.2 | 46.6 |
| 1 2 2 | 2.6294 | 34.07 | 2 | 32.2 | 1.2 | 27.9 | 4.6 |
| 1 −2 1 | 2.6260 | 34.12 | 2 | 40.5 | 1.9 | 21.6 | 2.7 |
| −1 2 2 | 2.6253 | 34.13 | 2 | 50.8 | 3.0 | 18.9 | 2.1 |
| 1 2 −1 | 2.6229 | 34.16 | 2 | 65.5 | 5.0 | 19.0 | 2.1 |
| 1 0 7 | 2.6054 | 34.39 | 2 | 79.4 | 7.3 | 65.5 | 24.8 |
| 1 0 −7 | 2.5892 | 34.62 | 2 | 71.3 | 5.8 | 54.3 | 16.8 |
| 1 2 3 | 2.5755 | 34.81 | 2 | 86.6 | 8.5 | 41.1 | 9.6 |
| 1 −2 2 | 2.5705 | 34.88 | 2 | 74.9 | 6.3 | 37.1 | 7.8 |
| −1 2 3 | 2.5694 | 34.89 | 2 | 66.2 | 4.9 | 33.8 | 6.4 |
| 1 2 −2 | 2.5653 | 34.95 | 2 | 55.4 | 3.4 | 29.4 | 4.8 |
| 0 0 10 | 2.5094 | 35.75 | 2 | 98.9 | 10.4 | 39.2 | 8.3 |
| 0 2 8 | 2.5035 | 35.84 | 2 | 107.4 | 12.2 | 65.8 | 23.2 |
| 1 2 4 | 2.4997 | 35.90 | 2 | 65.1 | 4.5 | 17.4 | 1.6 |
| 1 −2 3 | 2.4934 | 35.99 | 2 | 64.9 | 4.4 | 19.9 | 2.1 |
| −1 2 4 | 2.4920 | 36.01 | 2 | 63.7 | 4.3 | 22.5 | 2.7 |
| 0 2 −7 | 2.4910 | 36.03 | 2 | 106.7 | 11.9 | 63.2 | 21.2 |
| 1 2 −3 | 2.4867 | 36.09 | 2 | 61.7 | 4.0 | 26.4 | 3.7 |
| 1 0 8 | 2.4182 | 37.15 | 2 | 81.9 | 6.6 | 33.9 | 5.8 |
| 1 2 5 | 2.4077 | 37.32 | 2 | 56.5 | 3.1 | 61.9 | 19.1 |
| 1 0 −8 | 2.4034 | 37.39 | 2 | 88.0 | 7.5 | 36.6 | 6.6 |
| 1 −2 4 | 2.4006 | 37.43 | 2 | 56.4 | 3.1 | 61.2 | 18.5 |
| −1 2 5 | 2.3990 | 37.46 | 2 | 55.4 | 3.0 | 59.9 | 17.7 |
| 1 2 −4 | 2.3927 | 37.56 | 2 | 53.7 | 2.8 | 57.8 | 16.5 |
| 1 2 6 | 2.3054 | 39.04 | 2 | 31.3 | 0.9 | 28.5 | 3.7 |
| 1 −2 5 | 2.2979 | 39.17 | 2 | 36.0 | 1.1 | 25.7 | 3.0 |
| −1 2 6 | 2.2962 | 39.20 | 2 | 39.4 | 1.4 | 24.1 | 2.7 |
| 0 0 11 | 2.2813 | 39.47 | 2 | 75.2 | 4.8 | 38.8 | 6.8 |
| 1 0 −9 | 2.2347 | 40.33 | 2 | 61.2 | 3.1 | 21.4 | 2.0 |
| 1 2 7 | 2.1981 | 41.03 | 2 | 44.3 | 1.5 | 77.9 | 25.5 |
| 1 −2 6 | 2.1905 | 41.18 | 2 | 37.2 | 1.1 | 80.2 | 26.8 |
| −1 2 7 | 2.1888 | 41.21 | 2 | 31.1 | 0.8 | 80.5 | 27.0 |
| 1 2 −6 | 2.1817 | 41.35 | 2 | 22.4 | 0.4 | 80.3 | 26.7 |
| 1 0 10 | 2.0947 | 43.15 | 2 | 85.7 | 5.2 | 14.6 | 0.8 |
| 1 2 8 | 2.0899 | 43.26 | 2 | 67.7 | 3.2 | 46.9 | 8.4 |
| 1 0 −10 | 2.0826 | 43.42 | 2 | 64.6 | 2.9 | 15.0 | 0.9 |
| 1 −2 7 | 2.0823 | 43.42 | 2 | 70.1 | 3.4 | 50.3 | 9.6 |
| −1 2 8 | 2.0806 | 43.46 | 2 | 70.2 | 3.4 | 52.8 | 10.6 |
| 1 2 −7 | 2.0737 | 43.61 | 2 | 69.4 | 3.3 | 56.0 | 11.8 |
| 0 2 11 | 2.0204 | 44.82 | 2 | 73.0 | 3.4 | 16.5 | 1.0 |
| 0 0 13 | 1.9303 | 47.04 | 2 | 75.3 | 3.3 | 22.7 | 1.7 |
| 0 2 12 | 1.8905 | 48.09 | 2 | 104.2 | 6.0 | 21.5 | 1.5 |
| 2 0 0 | 1.8841 | 48.27 | 2 | 219.7 | 26.3 | 10.0 | 0.3 |
| 0 2 −11 | 1.8822 | 48.32 | 2 | 106.4 | 6.2 | 23.0 | 1.7 |
| 1 2 10 | 1.8815 | 48.33 | 2 | 53.1 | 1.5 | 37.9 | 4.5 |
| 0 4 1 | 1.8761 | 48.48 | 2 | 219.9 | 26.1 | 23.8 | 1.8 |
| 1 −2 9 | 1.8746 | 48.52 | 2 | 59.2 | 1.9 | 34.0 | 3.6 |
| −1 2 10 | 1.8730 | 48.57 | 2 | 64.3 | 2.2 | 30.8 | 3.0 |
| 1 2 −9 | 1.8665 | 48.75 | 2 | 72.1 | 2.8 | 26.2 | 2.1 |
| 0 4 3 | 1.8568 | 49.02 | 2 | 41.7 | 0.9 | 31.3 | 3.0 |
| 0 0 14 | 1.7924 | 50.90 | 2 | 66.3 | 2.1 | 47.1 | 6.4 |
| 1 2 11 | 1.7846 | 51.14 | 2 | 91.3 | 4.0 | 13.4 | 0.5 |
| 1 −2 10 | 1.7781 | 51.34 | 2 | 82.2 | 3.2 | 13.0 | 0.5 |
| −1 2 11 | 1.7766 | 51.39 | 2 | 74.7 | 2.6 | 12.5 | 0.4 |
| 1 2 −11 | 1.6802 | 54.57 | 2 | 79.2 | 2.6 | 31.5 | 2.6 |
| 0 0 15 | 1.6729 | 54.83 | 2 | 29.5 | 0.4 | 54.9 | 7.7 |
| 0 2 14 | 1.6690 | 54.97 | 2 | 79.0 | 2.5 | 30.4 | 2.4 |
| 1 −4 2 | 1.6459 | 55.81 | 2 | 56.6 | 1.3 | 31.9 | 2.5 |
| 1 4 −2 | 1.6444 | 55.87 | 2 | 61.0 | 1.5 | 36.3 | 3.3 |
| 2 2 4 | 1.6421 | 55.95 | 2 | 70.0 | 1.9 | 32.9 | 2.7 |
| 2 −2 3 | 1.6402 | 56.02 | 2 | 77.3 | 2.3 | 36.5 | 3.3 |
| −2 2 4 | 1.6378 | 56.11 | 2 | 91.5 | 3.2 | 44.8 | 5.0 |
| 2 2 −3 | 1.6364 | 56.16 | 2 | 95.0 | 3.5 | 47.6 | 5.6 |
| 1 2 13 | 1.6084 | 57.23 | 2 | 44.4 | 0.7 | 33.9 | 2.8 |
| 1 −2 12 | 1.6027 | 57.45 | 2 | 40.1 | 0.6 | 33.0 | 2.6 |
| 1 4 6 | 1.5963 | 57.71 | 2 | 36.5 | 0.5 | 33.2 | 2.6 |
| 2 2 6 | 1.5838 | 58.21 | 2 | 91.7 | 3.0 | 70.8 | 11.7 |
| 2 −2 5 | 1.5812 | 58.31 | 2 | 90.6 | 2.9 | 72.0 | 12.1 |
| −2 2 6 | 1.5778 | 58.45 | 2 | 80.9 | 2.3 | 69.4 | 11.2 |
| 2 2 −5 | 1.5757 | 58.53 | 2 | 75.2 | 2.0 | 66.8 | 10.3 |
| 2 0 9 | 1.5656 | 58.94 | 2 | 56.7 | 1.1 | 63.9 | 9.4 |
| 1 4 7 | 1.5626 | 59.07 | 2 | 92.2 | 2.9 | 61.6 | 8.7 |
| 0 4 10 | 1.5602 | 59.17 | 2 | 63.8 | 1.4 | 63.1 | 9.1 |
| −1 4 7 | 1.5593 | 59.21 | 2 | 94.2 | 3.0 | 67.7 | 10.4 |
| 1 −4 5 | 1.5574 | 59.29 | 2 | 94.5 | 3.1 | 68.4 | 10.6 |
| 2 0 −9 | 1.5566 | 59.32 | 2 | 92.7 | 2.9 | 81.4 | 15.0 |
| 1 4 −5 | 1.5547 | 59.40 | 2 | 93.3 | 3.0 | 71.5 | 11.6 |
| 0 4 −8 | 1.5529 | 59.48 | 2 | 84.9 | 2.4 | 73.1 | 12.1 |
| 2 2 −6 | 1.5390 | 60.07 | 2 | 39.5 | 0.5 | 35.0 | 2.7 |
| 1 0 15 | 1.5326 | 60.35 | 2 | 89.0 | 2.6 | 33.5 | 2.5 |
| 1 2 14 | 1.5292 | 60.49 | 2 | 70.1 | 1.6 | 38.7 | 3.3 |
| 1 0 −15 | 1.5255 | 60.66 | 2 | 101.1 | 3.3 | 38.5 | 3.3 |
| 1 4 8 | 1.5252 | 60.67 | 2 | 63.9 | 1.3 | 47.6 | 5.0 |
| 1 −2 13 | 1.5240 | 60.72 | 2 | 72.3 | 1.7 | 41.0 | 3.7 |
| −1 2 14 | 1.5228 | 60.78 | 2 | 72.8 | 1.7 | 42.4 | 3.9 |
| −1 4 8 | 1.5218 | 60.82 | 2 | 58.2 | 1.1 | 39.4 | 3.4 |
| 1 −4 6 | 1.5197 | 60.91 | 2 | 57.1 | 1.0 | 38.3 | 3.2 |
| 1 2 −13 | 1.5178 | 61.00 | 2 | 73.2 | 1.7 | 44.1 | 4.2 |
| 2 0 10 | 1.5112 | 61.29 | 2 | 91.9 | 2.7 | 50.1 | 5.4 |
| 2 2 8 | 1.5089 | 61.40 | 2 | 79.1 | 2.0 | 58.5 | 7.4 |
| 0 4 11 | 1.5062 | 61.51 | 2 | 83.8 | 2.2 | 39.7 | 3.4 |
| 2 −2 7 | 1.5059 | 61.53 | 2 | 80.8 | 2.1 | 57.9 | 7.2 |
| −2 2 8 | 1.5019 | 61.71 | 2 | 78.9 | 1.9 | 52.8 | 6.0 |
| 2 2 −7 | 1.4994 | 61.83 | 2 | 75.7 | 1.8 | 49.3 | 5.2 |
| 1 4 9 | 1.4852 | 62.48 | 2 | 56.0 | 1.0 | 39.7 | 3.3 |
| −1 4 9 | 1.4816 | 62.65 | 2 | 63.0 | 1.2 | 42.8 | 3.8 |
| 1 −4 7 | 1.4794 | 62.76 | 2 | 63.9 | 1.2 | 43.4 | 3.9 |
| 1 4 −7 | 1.4762 | 62.91 | 2 | 65.8 | 1.3 | 42.9 | 3.8 |
| 2 0 11 | 1.4572 | 63.83 | 2 | 53.2 | 0.8 | 40.0 | 3.3 |
| 0 4 12 | 1.4526 | 64.05 | 2 | 54.6 | 0.9 | 45.2 | 4.1 |
| 1 0 16 | 1.4512 | 64.12 | 2 | 57.2 | 0.9 | 36.8 | 2.7 |
| 0 4 −10 | 1.4454 | 64.41 | 2 | 55.1 | 0.9 | 37.4 | 2.8 |
| 0 2 −16 | 1.4070 | 66.39 | 2 | 52.0 | 0.7 | 36.3 | 2.5 |

### Limits

As a test, six supercells were drawn from the harmonic phonons' own distribution of displacements, with zero-point motion. This is the rms force that the harmonic constants miss in them, as a share of the whole, at the first of 100, 300 and 600 K where it passes 40%. The test's supercell is smaller than the phonons', and has harmonic constants of its own. A large share need not shift an element's mean frequency much.

| T (K) | All atoms of S152 | H | Mg | S | Ca |
| --- | --- | --- | --- | --- | --- |
| 100 | 31% | 26% | 37% | 15% | 42% |
| 600 | 52% | 51% | 45% | 28% | 63% |

Texture, absorption, anomalous scattering and diffuse scattering are left out. The peaks' angles have no error bar, since the learned potential's relaxed structure is too far from DFT's for their lines to be compared. For these phonons DFT's structure of S152 was relaxed afresh in the learned potential, which changed it by −0.9% in volume and up to 0.33 Å in an atom's place. Only the thermal motion and expansion come from the result, which can differ from the search's structure too. With the force constants interpolated between the supercell's own wave vectors, S152 has imaginary modes down to 1.37i THz, which are left out of any sum that meets them. At q = (1/2, 0, 0) in the conventional cell's reciprocal axes, interpolation gives 1.37i THz, and a supercell that holds that wave vector gives 1.20i THz. So the structure may distort when cold, and values that hang on the lowest modes are unsure. In S152 52% of the rms force at 600 K isn't harmonic, so its values at that temperature and above are rough. For Ca in S152 42% of the rms force isn't harmonic at 100 K, so that element's motion is rough from there. No separate long-range electric term is added to the phonons, so the splitting of longitudinal from transverse optical modes is missing at Γ and rough near it. Ordinary hydrogen gives neutrons a large incoherent background, and the deuteride's strengths would differ.

## Local structure and the atoms' vibrations of polymorph S152

The phonons here are calculated in the learned interatomic potential that was used for the structure search.

Total scattering and X-ray absorption fine structure see distances between atoms, blurred by vibration. Neighbours tend to move together, so the blur is less than their separate motions would give. For two atoms joined by the unit vector d, the mean square relative displacement is σ² = d·U₁·d + d·U₂·d − 2⟨(d·u₁)(d·u₂)⟩, where U is an atom's own mean square displacement and the last term is summed over all the phonons with their phases.

### Polymorph S152

The phonons are the learned potential's, from a supercell of 3300 atoms and a mesh of 16×8×2 wave vectors. Distances are those of its static structure, with no thermal expansion.

#### Near contacts

Each row is a set of contacts that symmetry makes equal, in the first shell of its two elements. Two elements are listed if their shortest distance is within 1.25 times the larger of their nearest-neighbour distances. A shell ends at the widest gap in their distances that begins within 1.35 times the shortest. σ² is in Å². The last column is the share of the two atoms' separate motion at 300 K that their moving together removes.

| Pair | Length (Å) | In the primitive cell | σ² at 20 K | σ² at 100 K | σ² at 200 K | σ² at 300 K | σ² at 450 K | σ² at 600 K | Correlation |
| --- | --- | --- | --- | --- | --- | --- | --- | --- | --- |
| Mg–H | 1.772 | 1 | 0.0105 | 0.0106 | 0.0109 | 0.0114 | 0.0122 | 0.0132 | 56% |
| Mg–H | 1.791 | 1 | 0.0109 | 0.0110 | 0.0113 | 0.0119 | 0.0129 | 0.0140 | 56% |
| Mg–H | 1.795 | 1 | 0.0107 | 0.0108 | 0.0111 | 0.0116 | 0.0126 | 0.0137 | 53% |
| Mg–H | 1.798 | 1 | 0.0109 | 0.0109 | 0.0113 | 0.0118 | 0.0127 | 0.0138 | 54% |
| Mg–H | 1.815 | 1 | 0.0128 | 0.0128 | 0.0130 | 0.0133 | 0.0139 | 0.0149 | 53% |
| Mg–H | 1.835 | 1 | 0.0133 | 0.0133 | 0.0136 | 0.0139 | 0.0147 | 0.0159 | 52% |
| Mg–H | 1.883 | 2 | 0.0132 | 0.0133 | 0.0138 | 0.0144 | 0.0157 | 0.0174 | 42% |
| Mg–H | 1.894 | 2 | 0.0136 | 0.0137 | 0.0142 | 0.0149 | 0.0164 | 0.0182 | 41% |
| Mg–H | 1.895 | 2 | 0.0138 | 0.0139 | 0.0144 | 0.0152 | 0.0168 | 0.0188 | 42% |
| Mg–H | 1.900 | 1 | 0.0139 | 0.0140 | 0.0145 | 0.0151 | 0.0165 | 0.0183 | 40% |
| Mg–H | 1.900 | 2 | 0.0139 | 0.0141 | 0.0146 | 0.0154 | 0.0170 | 0.0191 | 41% |
| Mg–H | 1.900 | 1 | 0.0139 | 0.0140 | 0.0145 | 0.0151 | 0.0165 | 0.0183 | 40% |
| Mg–H | 1.904 | 1 | 0.0140 | 0.0142 | 0.0147 | 0.0154 | 0.0168 | 0.0187 | 41% |
| Mg–H | 1.904 | 1 | 0.0140 | 0.0142 | 0.0147 | 0.0154 | 0.0168 | 0.0187 | 41% |
| Mg–H | 1.907 | 2 | 0.0141 | 0.0143 | 0.0149 | 0.0157 | 0.0174 | 0.0196 | 38% |
| Mg–H | 1.907 | 2 | 0.0141 | 0.0143 | 0.0148 | 0.0157 | 0.0173 | 0.0194 | 38% |
| Mg–H | 1.910 | 2 | 0.0141 | 0.0142 | 0.0147 | 0.0154 | 0.0169 | 0.0188 | 41% |
| Mg–H | 1.914 | 1 | 0.0142 | 0.0144 | 0.0150 | 0.0159 | 0.0176 | 0.0198 | 40% |
| Mg–H | 1.915 | 1 | 0.0143 | 0.0144 | 0.0150 | 0.0159 | 0.0177 | 0.0199 | 40% |
| Mg–H | 1.918 | 1 | 0.0143 | 0.0145 | 0.0152 | 0.0161 | 0.0179 | 0.0202 | 40% |
| Mg–H | 1.919 | 2 | 0.0145 | 0.0146 | 0.0151 | 0.0159 | 0.0175 | 0.0196 | 40% |
| Mg–H | 1.919 | 1 | 0.0144 | 0.0145 | 0.0152 | 0.0161 | 0.0180 | 0.0203 | 40% |
| Mg–H | 1.924 | 1 | 0.0146 | 0.0148 | 0.0154 | 0.0164 | 0.0183 | 0.0206 | 37% |
| Mg–H | 1.925 | 1 | 0.0146 | 0.0148 | 0.0154 | 0.0164 | 0.0183 | 0.0206 | 37% |
| Mg–H | 1.927 | 1 | 0.0147 | 0.0148 | 0.0155 | 0.0165 | 0.0184 | 0.0208 | 37% |
| Mg–H | 1.928 | 1 | 0.0147 | 0.0148 | 0.0155 | 0.0165 | 0.0184 | 0.0208 | 37% |
| Mg–H | 1.936 | 1 | 0.0146 | 0.0148 | 0.0154 | 0.0163 | 0.0182 | 0.0205 | 38% |
| Mg–H | 1.936 | 1 | 0.0146 | 0.0148 | 0.0154 | 0.0163 | 0.0182 | 0.0205 | 38% |
| Mg–H | 1.941 | 1 | 0.0149 | 0.0150 | 0.0157 | 0.0166 | 0.0186 | 0.0210 | 39% |
| Mg–H | 1.941 | 1 | 0.0148 | 0.0150 | 0.0157 | 0.0166 | 0.0185 | 0.0210 | 39% |
| Mg–H | 2.051 | 1 | 0.0172 | 0.0176 | 0.0188 | 0.0204 | 0.0235 | 0.0272 | 26% |
| Mg–H | 2.074 | 1 | 0.0177 | 0.0182 | 0.0196 | 0.0214 | 0.0250 | 0.0292 | 24% |
| Mg–H | 2.084 | 1 | 0.0175 | 0.0181 | 0.0197 | 0.0217 | 0.0255 | 0.0299 | 22% |
| Mg–H | 2.089 | 1 | 0.0178 | 0.0184 | 0.0200 | 0.0221 | 0.0259 | 0.0304 | 22% |
| Mg–H | 2.332 | 1 | 0.0284 | 0.0295 | 0.0333 | 0.0389 | 0.0494 | 0.0611 | 3% |
| Mg–H | 2.368 | 1 | 0.0286 | 0.0298 | 0.0341 | 0.0400 | 0.0510 | 0.0633 | 0% |
| Ca–H | 2.202 | 1 | 0.0168 | 0.0169 | 0.0173 | 0.0179 | 0.0196 | 0.0220 | 41% |
| Ca–H | 2.202 | 1 | 0.0168 | 0.0169 | 0.0173 | 0.0179 | 0.0196 | 0.0220 | 41% |
| Ca–H | 2.216 | 1 | 0.0171 | 0.0172 | 0.0176 | 0.0183 | 0.0202 | 0.0227 | 40% |
| Ca–H | 2.216 | 1 | 0.0171 | 0.0172 | 0.0176 | 0.0183 | 0.0201 | 0.0227 | 40% |
| Ca–H | 2.358 | 1 | 0.0215 | 0.0218 | 0.0227 | 0.0245 | 0.0286 | 0.0337 | 26% |
| Ca–H | 2.358 | 1 | 0.0215 | 0.0218 | 0.0227 | 0.0245 | 0.0286 | 0.0337 | 26% |
| Ca–H | 2.373 | 1 | 0.0224 | 0.0226 | 0.0237 | 0.0257 | 0.0301 | 0.0357 | 25% |
| Ca–H | 2.373 | 1 | 0.0224 | 0.0226 | 0.0237 | 0.0257 | 0.0301 | 0.0357 | 25% |
| Ca–H | 2.375 | 2 | 0.0217 | 0.0220 | 0.0233 | 0.0254 | 0.0299 | 0.0355 | 27% |
| Ca–H | 2.375 | 2 | 0.0217 | 0.0221 | 0.0233 | 0.0255 | 0.0299 | 0.0355 | 27% |
| Ca–H | 2.382 | 2 | 0.0219 | 0.0223 | 0.0236 | 0.0258 | 0.0304 | 0.0361 | 26% |
| Ca–H | 2.382 | 2 | 0.0219 | 0.0223 | 0.0236 | 0.0258 | 0.0304 | 0.0361 | 26% |
| Ca–H | 2.399 | 2 | 0.0241 | 0.0245 | 0.0262 | 0.0291 | 0.0351 | 0.0423 | 32% |
| Ca–H | 2.402 | 2 | 0.0232 | 0.0235 | 0.0249 | 0.0274 | 0.0327 | 0.0390 | 21% |
| Ca–H | 2.402 | 2 | 0.0232 | 0.0235 | 0.0249 | 0.0274 | 0.0326 | 0.0390 | 21% |
| Ca–H | 2.403 | 2 | 0.0243 | 0.0247 | 0.0265 | 0.0296 | 0.0357 | 0.0431 | 32% |
| Ca–H | 2.409 | 2 | 0.0236 | 0.0239 | 0.0254 | 0.0279 | 0.0334 | 0.0399 | 21% |
| Ca–H | 2.409 | 2 | 0.0236 | 0.0239 | 0.0254 | 0.0279 | 0.0334 | 0.0399 | 21% |
| Ca–H | 2.413 | 1 | 0.0249 | 0.0254 | 0.0275 | 0.0309 | 0.0377 | 0.0457 | 30% |
| Ca–H | 2.413 | 1 | 0.0248 | 0.0253 | 0.0274 | 0.0308 | 0.0375 | 0.0455 | 30% |
| Ca–H | 2.416 | 2 | 0.0252 | 0.0257 | 0.0278 | 0.0314 | 0.0384 | 0.0466 | 33% |
| Ca–H | 2.418 | 1 | 0.0250 | 0.0256 | 0.0278 | 0.0313 | 0.0382 | 0.0464 | 30% |
| Ca–H | 2.419 | 1 | 0.0251 | 0.0257 | 0.0279 | 0.0314 | 0.0384 | 0.0467 | 30% |
| Ca–H | 2.419 | 2 | 0.0253 | 0.0259 | 0.0281 | 0.0317 | 0.0389 | 0.0472 | 33% |
| Ca–H | 2.429 | 1 | 0.0259 | 0.0265 | 0.0290 | 0.0329 | 0.0407 | 0.0496 | 31% |
| Ca–H | 2.430 | 1 | 0.0262 | 0.0268 | 0.0294 | 0.0335 | 0.0415 | 0.0507 | 32% |
| Ca–H | 2.431 | 1 | 0.0260 | 0.0266 | 0.0291 | 0.0332 | 0.0410 | 0.0500 | 30% |
| Ca–H | 2.432 | 1 | 0.0262 | 0.0269 | 0.0296 | 0.0337 | 0.0418 | 0.0512 | 31% |
| Ca–H | 2.436 | 2 | 0.0232 | 0.0240 | 0.0267 | 0.0306 | 0.0380 | 0.0463 | 20% |
| Ca–H | 2.446 | 2 | 0.0242 | 0.0252 | 0.0283 | 0.0328 | 0.0413 | 0.0507 | 18% |
| Ca–H | 2.463 | 1 | 0.0258 | 0.0264 | 0.0288 | 0.0327 | 0.0403 | 0.0491 | 15% |
| Ca–H | 2.463 | 1 | 0.0258 | 0.0264 | 0.0288 | 0.0327 | 0.0403 | 0.0491 | 15% |
| Ca–H | 2.487 | 1 | 0.0275 | 0.0282 | 0.0311 | 0.0357 | 0.0447 | 0.0549 | 13% |
| Ca–H | 2.487 | 1 | 0.0275 | 0.0282 | 0.0311 | 0.0357 | 0.0447 | 0.0549 | 13% |
| Ca–H | 2.573 | 1 | 0.0290 | 0.0315 | 0.0377 | 0.0457 | 0.0596 | 0.0748 | 0% |
| Ca–H | 2.574 | 1 | 0.0290 | 0.0315 | 0.0377 | 0.0457 | 0.0596 | 0.0748 | 0% |
| Ca–H | 2.579 | 2 | 0.0271 | 0.0279 | 0.0306 | 0.0349 | 0.0433 | 0.0531 | 7% |
| Ca–H | 2.579 | 2 | 0.0271 | 0.0278 | 0.0306 | 0.0349 | 0.0433 | 0.0531 | 7% |
| Ca–H | 2.584 | 2 | 0.0273 | 0.0281 | 0.0309 | 0.0354 | 0.0440 | 0.0540 | 7% |
| Ca–H | 2.584 | 2 | 0.0273 | 0.0281 | 0.0309 | 0.0354 | 0.0440 | 0.0540 | 7% |
| Ca–H | 2.584 | 1 | 0.0297 | 0.0323 | 0.0391 | 0.0475 | 0.0623 | 0.0784 | −1% |
| Ca–H | 2.584 | 1 | 0.0297 | 0.0323 | 0.0391 | 0.0476 | 0.0623 | 0.0784 | −1% |
| Ca–H | 2.600 | 2 | 0.0365 | 0.0483 | 0.0692 | 0.0925 | 0.1296 | 0.1681 | −27% |
| Ca–H | 2.604 | 2 | 0.0366 | 0.0485 | 0.0697 | 0.0932 | 0.1307 | 0.1696 | −28% |
| Ca–H | 2.606 | 2 | 0.0375 | 0.0502 | 0.0728 | 0.0979 | 0.1377 | 0.1789 | −28% |
| Ca–H | 2.610 | 2 | 0.0376 | 0.0505 | 0.0733 | 0.0986 | 0.1389 | 0.1804 | −28% |
| Ca–H | 2.629 | 1 | 0.0271 | 0.0281 | 0.0316 | 0.0366 | 0.0460 | 0.0567 | 5% |
| Ca–H | 2.670 | 1 | 0.0273 | 0.0284 | 0.0320 | 0.0372 | 0.0469 | 0.0579 | 4% |
| Mg–S | 2.423 | 1 | 0.0036 | 0.0037 | 0.0044 | 0.0056 | 0.0076 | 0.0098 | 72% |
| Mg–S | 2.423 | 1 | 0.0036 | 0.0037 | 0.0044 | 0.0056 | 0.0076 | 0.0098 | 72% |
| Mg–S | 2.870 | 1 | 0.0064 | 0.0078 | 0.0119 | 0.0168 | 0.0244 | 0.0321 | 14% |
| Mg–S | 2.905 | 1 | 0.0066 | 0.0081 | 0.0125 | 0.0177 | 0.0257 | 0.0339 | 10% |
| Ca–S | 2.757 | 2 | 0.0037 | 0.0040 | 0.0054 | 0.0072 | 0.0102 | 0.0133 | 55% |
| Ca–S | 2.757 | 2 | 0.0037 | 0.0040 | 0.0054 | 0.0072 | 0.0102 | 0.0133 | 55% |
| Ca–S | 2.765 | 2 | 0.0037 | 0.0041 | 0.0055 | 0.0074 | 0.0105 | 0.0137 | 54% |
| Ca–S | 2.765 | 2 | 0.0037 | 0.0041 | 0.0055 | 0.0074 | 0.0105 | 0.0137 | 54% |
| Ca–S | 2.773 | 2 | 0.0037 | 0.0040 | 0.0054 | 0.0072 | 0.0102 | 0.0133 | 51% |
| Ca–S | 2.773 | 2 | 0.0037 | 0.0040 | 0.0054 | 0.0072 | 0.0102 | 0.0133 | 51% |
| Ca–S | 2.778 | 2 | 0.0037 | 0.0040 | 0.0054 | 0.0073 | 0.0103 | 0.0134 | 50% |
| Ca–S | 2.778 | 2 | 0.0037 | 0.0040 | 0.0054 | 0.0073 | 0.0103 | 0.0134 | 50% |
| Ca–S | 2.911 | 2 | 0.0044 | 0.0050 | 0.0073 | 0.0100 | 0.0144 | 0.0189 | 37% |
| Ca–S | 2.937 | 2 | 0.0045 | 0.0052 | 0.0076 | 0.0105 | 0.0152 | 0.0199 | 35% |

Where a shell is narrow, a measurement sees its thermal σ² and the static variance of its lengths added together. By kind, and split at any gap of over 0.2 Å, these are:

| Pair | Contacts in the primitive cell | Mean length (Å) | Static variance (Å²) | Thermal σ² at 20 K (Å²) | At 300 K | Range of lengths (Å) | Range of σ² at 300 K |
| --- | --- | --- | --- | --- | --- | --- | --- |
| Mg–H from 1.77 Å | 42 | 1.911 | 0.0045 | 0.0141 | 0.0158 | 1.772 to 2.089 | 0.0114 to 0.0221 |
| Mg–H from 2.33 Å | 2 | 2.350 | 0.0003 | 0.0285 | 0.0395 | 2.332 to 2.368 | 0.0389 to 0.0400 |
| Ca–H | 70 | 2.457 | 0.0117 | 0.0258 | 0.0381 | 2.202 to 2.670 | 0.0179 to 0.0986 |
| Mg–S from 2.42 Å | 2 | 2.423 | 0.0000 | 0.0036 | 0.0056 | 2.423 to 2.423 | 0.0056 to 0.0056 |
| Mg–S from 2.87 Å | 2 | 2.888 | 0.0003 | 0.0065 | 0.0172 | 2.870 to 2.905 | 0.0168 to 0.0177 |
| Ca–S | 20 | 2.799 | 0.0040 | 0.0039 | 0.0079 | 2.757 to 2.937 | 0.0072 to 0.0105 |

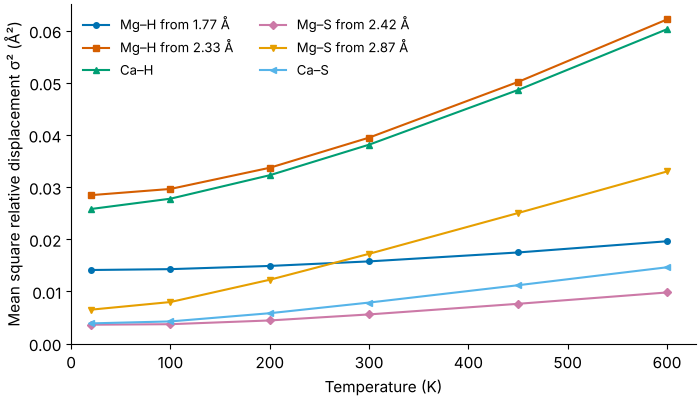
The mean σ² of each kind of near contact in S152. A stiff bond has a small value that rises slowly.

#### Pair distribution

Every pair within 13.5 Å adds a Gaussian of variance σ² at its distance. With ρᵢⱼ(r) the pairs of two elements per Å and per atom, each counted from both of its atoms, ρ the atoms per Å³ and w an element's weight, G(r) = Σ wᵢ·wⱼ·ρᵢⱼ(r)/(⟨w⟩²·r) − 4πr·ρ. Here ρ = 1/13.392. For X-rays w is taken as the atomic number. At 300 K, in 1/Å²:

| r (Å) | X-rays |
| --- | --- |
| 1.20 | −1.13 |
| 1.30 | −1.22 |
| 1.40 | −1.31 |
| 1.50 | −1.40 |
| 1.60 | −1.46 |
| 1.70 | −1.41 |
| 1.80 | −1.28 |
| 1.90 | −1.26 |
| 2.00 | −1.43 |
| 2.10 | −1.58 |
| 2.20 | −1.56 |
| 2.30 | −1.33 |
| 2.40 | −0.94 |
| 2.50 | −1.27 |
| 2.60 | −0.97 |
| 2.70 | 2.29 |
| 2.80 | 3.66 |
| 2.90 | 0.50 |
| 3.00 | −1.42 |
| 3.10 | −1.72 |
| 3.20 | 0.20 |
| 3.30 | 2.68 |
| 3.40 | 1.88 |
| 3.50 | 1.01 |
| 3.60 | 3.80 |
| 3.70 | 5.14 |
| 3.80 | 2.79 |
| 3.90 | 0.60 |
| 4.00 | −0.69 |
| 4.10 | −0.88 |
| 4.20 | −0.48 |
| 4.30 | −0.64 |
| 4.40 | −1.42 |
| 4.50 | −2.20 |
| 4.60 | −2.47 |
| 4.70 | −2.55 |
| 4.80 | −3.00 |
| 4.90 | −3.24 |
| 5.00 | −2.02 |
| 5.10 | 0.97 |
| 5.20 | 3.04 |
| 5.30 | 1.66 |
| 5.40 | −0.49 |
| 5.50 | −1.18 |
| 5.60 | −1.39 |
| 5.70 | −1.09 |
| 5.80 | 0.79 |
| 5.90 | 2.49 |
| 6.00 | 2.34 |
| 6.10 | 2.62 |
| 6.20 | 3.02 |
| 6.30 | 1.65 |
| 6.40 | 0.32 |
| 6.50 | 0.67 |
| 6.60 | 1.21 |
| 6.70 | 0.18 |
| 6.80 | −1.86 |
| 6.90 | −3.45 |
| 7.00 | −4.09 |
| 7.10 | −3.60 |
| 7.20 | −1.45 |
| 7.30 | 1.48 |
| 7.40 | 2.45 |
| 7.50 | 1.05 |
| 7.60 | −0.67 |
| 7.70 | −1.45 |
| 7.80 | −1.00 |
| 7.90 | −0.08 |
| 8.00 | 1.09 |

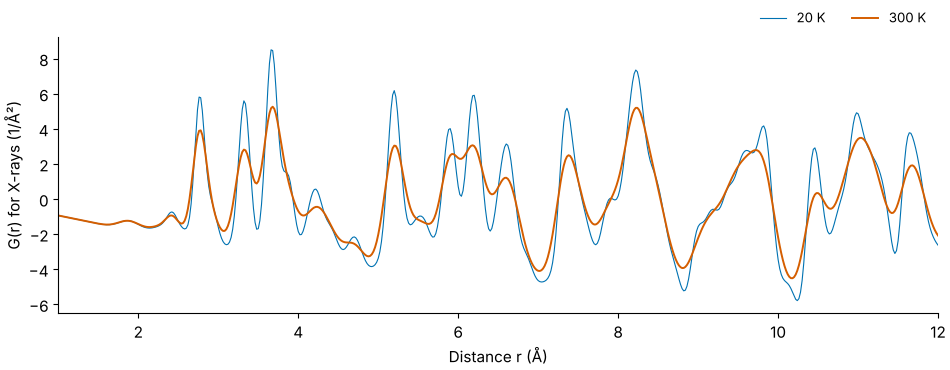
The reduced pair distribution function of S152 at 20 and 300 K, weighted for X-rays. The peaks' widths come from harmonic vibration alone, with no instrument's blur.

#### Kinetic energies and isotopes

An atom's kinetic energy K is half of its share of every mode's energy, and its mean force constant is its mass times its mean square angular frequency. K exceeds the classical 3kT/2 by an amount that, when hot, goes as the force constant over the mass, so among one element's sites the stiffest draws the heavy isotopes most. Modes too soft to count elsewhere are given their classical energy here. For a nominal isotope one unit heavier than the element's mean mass m, whether or not it has one, ln β = (K/kT − 3/2)/(m + 1), to first order in the mass. For the first site below at 300 K that is (73.050/25.852 − 1.5)/(1.01 + 1) = 660.20×10⁻³. Between two phases at equilibrium the difference of their 1000 ln β is the vibrational part of the fractionation, per thousand. In the heaviest elements the nucleus's size matters more.

| Element | Atoms | Nearest neighbour (Å) | K at 20 K (meV) | K at 300 K | K at 600 K | Force constant (N/m) | 1000 ln β at 300 K | At 600 K |
| --- | --- | --- | --- | --- | --- | --- | --- | --- |
| H | 1 | 2.332 | 68.220 | 73.050 | 97.338 | 34 | 660.20 | 190.54 |
| H | 1 | 1.815 | 79.510 | 84.705 | 106.698 | 53 | 884.74 | 280.70 |
| H | 1 | 1.907 | 93.189 | 96.242 | 114.388 | 67 | 1106.98 | 354.76 |
| H | 1 | 1.895 | 93.122 | 96.486 | 114.807 | 68 | 1111.68 | 358.80 |
| H | 1 | 2.368 | 67.982 | 72.835 | 97.193 | 33 | 656.07 | 189.14 |
| H | 1 | 2.202 | 80.509 | 83.887 | 104.632 | 47 | 868.97 | 260.79 |
| H | 1 | 1.900 | 93.524 | 96.268 | 114.128 | 66 | 1107.47 | 352.26 |
| H | 1 | 1.927 | 92.464 | 95.401 | 113.548 | 65 | 1090.77 | 346.67 |
| H | 1 | 1.914 | 92.334 | 95.556 | 113.877 | 66 | 1093.75 | 349.84 |
| H | 1 | 1.919 | 96.611 | 98.955 | 115.895 | 69 | 1159.25 | 369.27 |
| H | 1 | 1.910 | 95.805 | 98.403 | 115.694 | 69 | 1148.61 | 367.34 |
| H | 1 | 2.051 | 79.682 | 84.307 | 105.626 | 50 | 877.07 | 270.36 |
| H | 1 | 1.772 | 82.322 | 90.877 | 114.125 | 73 | 1003.63 | 352.23 |
| H | 1 | 2.216 | 80.644 | 83.941 | 104.622 | 47 | 870.01 | 260.70 |
| H | 1 | 1.904 | 93.822 | 96.452 | 114.166 | 66 | 1111.03 | 352.63 |
| H | 1 | 1.835 | 79.517 | 84.439 | 106.265 | 52 | 879.60 | 276.52 |
| H | 1 | 1.907 | 93.463 | 96.469 | 114.534 | 67 | 1111.34 | 356.17 |
| H | 1 | 1.900 | 92.951 | 96.252 | 114.559 | 68 | 1107.16 | 356.41 |
| H | 1 | 2.216 | 80.644 | 83.941 | 104.622 | 47 | 870.02 | 260.70 |
| H | 1 | 1.900 | 93.531 | 96.274 | 114.132 | 66 | 1107.58 | 352.30 |
| H | 1 | 1.924 | 93.006 | 95.885 | 113.899 | 66 | 1100.11 | 350.05 |
| H | 1 | 1.915 | 92.408 | 95.596 | 113.879 | 66 | 1094.52 | 349.86 |
| H | 1 | 1.894 | 92.791 | 95.868 | 114.169 | 67 | 1099.77 | 352.65 |
| H | 1 | 1.883 | 91.616 | 95.131 | 113.955 | 67 | 1085.57 | 350.59 |
| H | 1 | 2.074 | 79.291 | 83.842 | 105.233 | 49 | 868.11 | 266.58 |
| H | 1 | 1.791 | 82.129 | 90.240 | 113.321 | 71 | 991.35 | 344.48 |
| H | 1 | 2.202 | 80.505 | 83.883 | 104.629 | 47 | 868.89 | 260.77 |
| H | 1 | 1.904 | 93.842 | 96.470 | 114.179 | 66 | 1111.38 | 352.75 |
| Mg | 1 | 1.772 | 23.331 | 44.478 | 80.698 | 128 | 8.71 | 2.40 |
| Mg | 1 | 1.815 | 23.342 | 44.576 | 80.766 | 131 | 8.86 | 2.45 |
| Mg | 1 | 1.907 | 24.497 | 44.702 | 80.720 | 126 | 9.06 | 2.42 |
| Mg | 1 | 1.795 | 24.120 | 44.769 | 80.836 | 133 | 9.16 | 2.51 |
| Mg | 1 | 1.791 | 22.936 | 44.255 | 80.554 | 122 | 8.37 | 2.29 |
| Mg | 1 | 1.835 | 23.010 | 44.374 | 80.632 | 125 | 8.55 | 2.35 |
| Mg | 1 | 1.907 | 24.510 | 44.707 | 80.723 | 126 | 9.06 | 2.42 |
| Mg | 1 | 1.798 | 23.834 | 44.643 | 80.766 | 130 | 8.97 | 2.45 |
| S | 1 | 2.423 | 22.021 | 43.366 | 79.916 | 121 | 5.37 | 1.38 |
| S | 1 | 2.773 | 21.646 | 43.147 | 79.812 | 116 | 5.11 | 1.32 |
| S | 1 | 2.778 | 21.698 | 43.156 | 79.816 | 116 | 5.12 | 1.32 |
| S | 1 | 2.423 | 22.023 | 43.368 | 79.916 | 121 | 5.37 | 1.38 |
| Ca | 1 | 2.216 | 18.536 | 42.166 | 79.316 | 114 | 3.19 | 0.83 |
| Ca | 1 | 2.202 | 18.457 | 42.145 | 79.306 | 113 | 3.17 | 0.82 |
| Ca | 1 | 2.446 | 17.531 | 41.834 | 79.120 | 100 | 2.88 | 0.74 |
| Ca | 1 | 2.403 | 15.655 | 41.387 | 78.915 | 88 | 2.46 | 0.64 |
| Ca | 1 | 2.382 | 15.632 | 41.233 | 78.823 | 82 | 2.31 | 0.60 |
| Ca | 1 | 2.216 | 18.537 | 42.166 | 79.316 | 114 | 3.19 | 0.83 |
| Ca | 1 | 2.202 | 18.458 | 42.146 | 79.307 | 113 | 3.17 | 0.82 |
| Ca | 1 | 2.436 | 17.431 | 41.789 | 79.096 | 99 | 2.84 | 0.73 |
| Ca | 1 | 2.399 | 15.661 | 41.397 | 78.920 | 88 | 2.47 | 0.64 |
| Ca | 1 | 2.375 | 15.517 | 41.205 | 78.810 | 81 | 2.29 | 0.59 |

### Limits

As a test, six supercells were drawn from the harmonic phonons' own distribution of displacements, with zero-point motion. This is the rms force that the harmonic constants miss in them, as a share of the whole, at the first of 100, 300 and 600 K where it passes 40%. The test's supercell is smaller than the phonons', and has harmonic constants of its own. A large share need not shift an element's mean frequency much.

| T (K) | All atoms of S152 | H | Mg | S | Ca |
| --- | --- | --- | --- | --- | --- |
| 100 | 31% | 26% | 37% | 15% | 42% |
| 600 | 52% | 51% | 45% | 28% | 63% |

The motion is harmonic, so the peaks are symmetric. These values have no error bar of their own. For these phonons DFT's structure of S152 was relaxed afresh in the learned potential, which changed it by −0.9% in volume and up to 0.33 Å in an atom's place. The phonons are those of the result, which can differ from the search's structure too. With the force constants interpolated between the supercell's own wave vectors, S152 has imaginary modes down to 1.37i THz, which are left out of any sum that meets them. At q = (1/2, 0, 0) in the conventional cell's reciprocal axes, interpolation gives 1.37i THz, and a supercell that holds that wave vector gives 1.20i THz. So the structure may distort when cold, and values that hang on the lowest modes are unsure. In S152 52% of the rms force at 600 K isn't harmonic, so its values at that temperature and above are rough. For Ca in S152 42% of the rms force isn't harmonic at 100 K, so that element's motion is rough from there. No separate long-range electric term is added to the phonons, so the splitting of longitudinal from transverse optical modes is missing at Γ and rough near it. No G(r) is given for neutrons, since the mean scattering length that divides it is near zero or isn't tabulated. Hydrogen's ln β is rough, since it is first order in a mass that doubles.

## Optical properties of Ca5Mg4H14S2 in polymorph S152

It is one ordered structure, in space group P1.

#### Set-up

The cell has 50 atoms, and these vectors in Å, which fix the axes x, y and z and all fractional coordinates: a₁ = (3.7211, 0.0002, 0.0005); a₂ = (0.0010, 7.4032, 0.0008); a₃ = (0.2247, 1.9767, 24.8949). The ground state is that of r²SCAN+rVV10 in VASP, at 600 eV on a 5×3×1 mesh, with 168 valence electrons.

```
       N       E                     dE             d eps       ncg     rms          rms(c)
DAV:   1    -0.312895982636E+03   -0.31290E+03   -0.57887E+00  2848   0.916E+00    0.216E+00
DAV:   2    -0.312913004719E+03   -0.17022E-01   -0.84547E-01  3304   0.366E+00    0.224E+00
DAV:   3    -0.312901934738E+03    0.11070E-01   -0.49376E-02  3640   0.942E-01    0.233E+00
DAV:   4    -0.312884381700E+03    0.17553E-01   -0.66324E-03  3616   0.390E-01    0.112E+00
DAV:   5    -0.312868588744E+03    0.15793E-01   -0.27233E-02  3456   0.788E-01    0.810E-01
DAV:   6    -0.312871670544E+03   -0.30818E-02   -0.30883E-02  3272   0.422E-01    0.376E-01
DAV:   7    -0.312872089740E+03   -0.41920E-03   -0.14032E-03  3024   0.108E-01    0.538E-01
DAV:   8    -0.312872012410E+03    0.77330E-04   -0.53380E-05  2624   0.355E-02    0.592E-01
DAV:   9    -0.312871348375E+03    0.66403E-03   -0.11383E-03  2840   0.108E-01    0.808E-01
DAV:  10    -0.312871369645E+03   -0.21270E-04   -0.56038E-04  3200   0.625E-02    0.488E-01
DAV:  11    -0.312871368846E+03    0.79958E-06   -0.35045E-05  2504   0.230E-02
   1 F= -.31287137E+03 E0= -.31287137E+03  d E =-.464397E-25
```

Its density was then held while many empty bands were found on other meshes. ε₂ is the sum of the squared dipoles of all the vertical transitions at each energy, broadened by Gaussians of 0.1 eV, since tetrahedra need too much memory in so large a cell. This treats electrons and holes as independent, so it has no excitons, no local fields and no transitions that need a phonon. These are the optical run's main settings.

```
ENCUT = 600
NBANDS = 282
ISMEAR = 0
SIGMA = 0.1
METAGGA = R2SCAN
LUSE_VDW = True
BPARAM = 11.95
CPARAM = 0.0093
ICHARG = 11
LOPTICS = True
OMEGAMAX = 120
NEDOS = 12001
CSHIFT = 1e-06
```

#### Convergence

Both meshes are moved off Γ by half a step, along each axis that has more than one point. A point that lies right on a light band's edge gives that edge too much weight, and here the edge is at Γ.

On the 9×4×1 mesh VASP's real part begins with the static tensor:

```
  frequency dependent      REAL DIELECTRIC FUNCTION (independent particle, no local field effects) density-density
     E(ev)        X           Y           Z
    0.000000    3.981660    4.007510    3.817034
```

On the 12×6×2 mesh VASP's real part begins with the static tensor:

```
  frequency dependent      REAL DIELECTRIC FUNCTION (independent particle, no local field effects) density-density
     E(ev)        X           Y           Z
    0.000000    3.981945    4.008408    3.816893
```

| Mesh | Distinct points | Bands | Complete to (eV) | Least direct gap (eV) | ε₁(0) along x | Along y | Along z | Mean |
| --- | --- | --- | --- | --- | --- | --- | --- | --- |
| 9×4×1 | 18 | 288 | 20.74 | 2.635 | 3.981 | 4.007 | 3.817 | 3.935 |
| 12×6×2 | 72 | 288 | 20.69 | 2.525 | 3.982 | 4.008 | 3.817 | 3.935 |

A run is complete up to its top band's lowest level, measured from the valence top. VASP rounds the number of bands up to suit its processors, so two meshes can have unlike numbers. The finer mesh is the one used from here on. As a check, the static limit was also summed directly from the dipoles at the mesh's points, as ε = 1 + (8π e²/V) Σ w r²/ΔE, where r² is the squared dipole as a mean over x, y and z, with e² = 14.400 eV Å, V = 685.80 Å³ and w each point's weight with its spins. That gives 3.935, against 3.936 from VASP. Up to 18 eV, where both runs are complete, this sum is 3.791 on the coarser mesh and 3.791 on the finer. The table shows how this sum and the oscillator strengths build up with the transitions' energy.

| Up to (eV) | ε₁(0) so far | Electrons' worth of strength |
| --- | --- | --- |
| 3 | 1.000 | 0.00 |
| 4 | 1.045 | 0.31 |
| 5 | 1.308 | 3.10 |
| 6 | 1.981 | 13.34 |
| 7 | 2.581 | 25.87 |
| 8 | 2.973 | 36.72 |
| 9 | 3.235 | 46.04 |
| 10 | 3.408 | 53.76 |
| 12 | 3.632 | 67.02 |
| 14 | 3.729 | 74.98 |
| 16 | 3.770 | 79.44 |
| 18 | 3.791 | 82.48 |
| 20 | 3.802 | 84.49 |
| 22 | 3.809 | 85.84 |
| 24 | 3.811 | 86.57 |
| 26 | 3.834 | 93.82 |
| 28 | 3.882 | 111.33 |
| 30 | 3.918 | 126.23 |
| all | 3.935 | 135.57 |

A complete set of bands would give about the cell's 168 electrons, so 32 are missing, all in transitions above 20.69 eV. One electron's strength at the energy ΔE adds (4π e² ħ²/mV)/ΔE² = 2.01 eV²/ΔE² to the static permittivity. So the permittivity here is too low, by at most 32 × 2.01/20.69² = 0.15, and by less as far as those transitions lie higher.

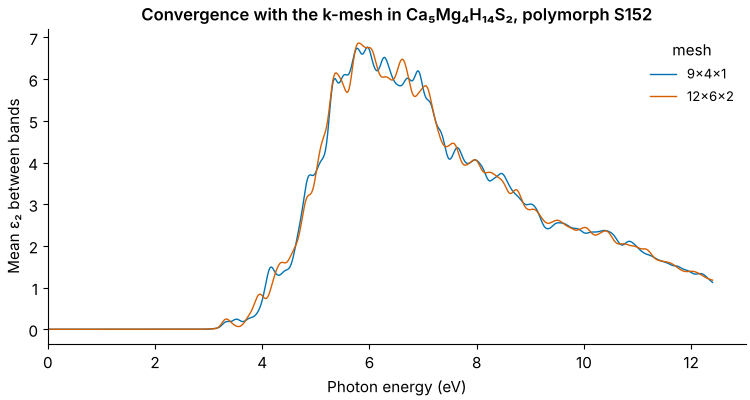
The mean ε₂ of transitions between bands on each k-mesh, as calculated, with no shift and no further smoothing.

#### The gap

The band edges were sought on the finer mesh and in a further run at the held density, at Γ and at the band edges' own points. These are VASP's levels in eV round the gap, where the edges and the least direct gap lie.

```
 k-point     2 :       0.0000    0.0000    0.0000
  band No.  band energies     occupation
     83       1.6296      2.00000
     84       2.1039      2.00000
     85       4.5234      0.00000
     86       4.6997      0.00000
 k-point     3 :       0.5000    0.0000    0.0000
  band No.  band energies     occupation
     83       1.1460      2.00000
     84       1.3086      2.00000
     85       4.4947      0.00000
     86       4.5525      0.00000
```

So r²SCAN+rVV10 has the valence top at Γ and the conduction bottom at (0.5, 0, 0), and its gap is 4.4947 − 2.1039 = 2.391 eV. The least direct gap is 2.420 eV, at Γ.

A semilocal functional tends to make gaps too narrow, so the levels were calculated again in the hybrid HSE06. A gap needs fewer k-points than a spectrum does. It was run at 500 eV on a 5×2×1 mesh, with the band edges' own points added at no weight where the mesh lacks them. r²SCAN was run first with the same settings and no rVV10, to give the starting orbitals and a gap to compare with.

```
 k-point     1 :       0.0000    0.0000    0.0000
  band No.  band energies     occupation
     83       1.6392      2.00000
     84       2.1122      2.00000
     85       4.5811      0.00000
     86       4.7291      0.00000
 k-point     7 :       0.5000    0.0000    0.0000
  band No.  band energies     occupation
     83       1.1573      2.00000
     84       1.3160      2.00000
     85       4.5544      0.00000
     86       4.6167      0.00000
```

Its gap is 4.5544 − 2.1122 = 2.442 eV, and its least direct gap among these few points 2.469 eV. The hybrid then took these settings and cycles.

```
ENCUT = 500
NBANDS = 108
GGA = PE
LHFCALC = True
HFSCREEN = 0.20787
PRECFOCK = Fast
```

```
       N       E                     dE             d eps       ncg     rms          rms(c)
DAV:   1    -0.252483521142E+03   -0.25248E+03   -0.38673E+00  2104   0.105E+01    0.270E+00
DAV:   2    -0.252517788390E+03   -0.34267E-01   -0.14720E-01  2492   0.221E+00    0.237E+00
DAV:   3    -0.252514221229E+03    0.35672E-02   -0.66893E-03  1920   0.418E-01    0.180E+00
DAV:   4    -0.252511722014E+03    0.24992E-02   -0.24643E-03  1672   0.186E-01    0.133E+00
DAV:   5    -0.252510619354E+03    0.11027E-02   -0.14486E-03  1496   0.166E-01    0.983E-01
DAV:   6    -0.252510147567E+03    0.47179E-03   -0.61926E-04  1160   0.126E-01    0.723E-01
DAV:   7    -0.252509931950E+03    0.21562E-03   -0.35004E-04  1068   0.162E-01
   1 F= -.25250993E+03 E0= -.25250993E+03  d E =-.127867E-27
```

These are its levels at every point that was run.

```
 k-point     1 :       0.0000    0.0000    0.0000
  band No.  band energies     occupation
     83       1.2775      2.00000
     84       1.7537      2.00000
     85       4.8269      0.00000
     86       5.0385      0.00000
 k-point     2 :       0.2000    0.0000    0.0000
  band No.  band energies     occupation
     83       0.9486      2.00000
     84       1.3994      2.00000
     85       5.2317      0.00000
     86       5.8217      0.00000
 k-point     3 :       0.4000    0.0000    0.0000
  band No.  band energies     occupation
     83       0.7552      2.00000
     84       0.8803      2.00000
     85       5.0074      0.00000
     86       5.0775      0.00000
 k-point     4 :       0.0000    0.5000    0.0000
  band No.  band energies     occupation
     83       1.1119      2.00000
     84       1.1505      2.00000
     85       5.8632      0.00000
     86       5.8921      0.00000
 k-point     5 :       0.2000    0.5000    0.0000
  band No.  band energies     occupation
     83       1.0000      2.00000
     84       1.0359      2.00000
     85       5.6698      0.00000
     86       5.6887      0.00000
 k-point     6 :       0.4000    0.5000    0.0000
  band No.  band energies     occupation
     83       0.7968      2.00000
     84       0.7987      2.00000
     85       5.4718      0.00000
     86       5.4844      0.00000
 k-point     7 :       0.5000    0.0000    0.0000
  band No.  band energies     occupation
     83       0.7588      2.00000
     84       0.9813      2.00000
     85       4.7886      0.00000
     86       4.8009      0.00000
```

The valence top lies at Γ and the conduction bottom at (0.5, 0, 0), so the gap is 4.7886 − 1.7537 = 3.035 eV. Among these points the least direct gap is 3.073 eV, at Γ. At the same settings the hybrid thus changes the gap by +0.593 eV. Those settings, with no rVV10, a lower cutoff and fewer points, take the gap from r²SCAN+rVV10's 2.391 to 2.442 eV, which no error bar here covers. Against the gap of the spectrum's own bands, HSE06's lies 3.0349 − 2.3908 = 0.6441 eV higher. Moving all their empty levels up by that puts their least direct gap at 2.420 + 0.644 = 3.06 eV.

For an error bar both were run again on a 3×2×1 mesh. First r²SCAN, then HSE06:

```
 k-point     1 :       0.0000    0.0000    0.0000
  band No.  band energies     occupation
     83       1.6426      2.00000
     84       2.1154      2.00000
     85       4.5756      0.00000
     86       4.7353      0.00000
 k-point     5 :       0.5000    0.0000    0.0000
  band No.  band energies     occupation
     83       1.1605      2.00000
     84       1.3085      2.00000
     85       4.5490      0.00000
     86       4.6114      0.00000
```

```
 k-point     1 :       0.0000    0.0000    0.0000
  band No.  band energies     occupation
     83       1.2815      2.00000
     84       1.7570      2.00000
     85       4.8194      0.00000
     86       5.0528      0.00000
 k-point     5 :       0.5000    0.0000    0.0000
  band No.  band energies     occupation
     83       0.7655      2.00000
     84       0.9784      2.00000
     85       4.7795      0.00000
     86       4.7916      0.00000
```

Here the gaps are 4.5490 − 2.1154 = 2.434 eV and 4.7795 − 1.7570 = 3.022 eV, so the hybrid's change is +0.589 eV. HSE06's gaps on the two meshes differ by |3.0349 − 3.0225| = 0.0124 eV.

Spin–orbit coupling was left out, since no p, d or f shell of arsenic or a heavier element makes up 5% of either band edge.

#### Which transitions are allowed

A transition's oscillator strength along an axis is f = ΔE |r|² / (ħ²/2m), with r the dipole between its two states, read from VASP's file WAVEDER. It is added up over degenerate levels, for one spin. ħ²/2m is 3.810 eV Å². Here and below, physical constants are CODATA's. V1 is the highest filled band and C1 the lowest empty one. Here a transition counts as allowed if f reaches 0.05 along some axis, as forbidden if it stays under 0.001, and as weak in between. These are the lowest at the points of the further run, among those from at most the 11 highest filled bands to at most the 7 lowest empty ones, with r²SCAN+rVV10's own energies.

At (-0.042, 0.083, 0.25):

| ΔE (eV) | From | To | r² along x, y, z (Å²) | f along x | f along y | f along z | Kind |
| --- | --- | --- | --- | --- | --- | --- | --- |
| 2.525 | V1 (H s 61%, Ca d 24% and S p 12%) | C1 (Ca d 81%) | 0.0003, 0.0020, 0.0024 | 0.0002 | 0.0013 | 0.0016 | weak |
| 2.732 | V1 (H s 61%, Ca d 24% and S p 12%) | C2 (Ca d 99%) | 0.0000, 0.0000, 0.0000 | 0.0000 | 0.0000 | 0.0000 | forbidden |
| 2.992 | V2 (H s 48% and S p 39%) | C1 (Ca d 81%) | 0.0004, 0.0269, 0.0049 | 0.0003 | 0.0211 | 0.0039 | weak |
| 3.136 | V3 (H s 46%, S p 32% and Ca d 15%) | C1 (Ca d 81%) | 0.0000, 0.0215, 0.0157 | 0.0000 | 0.0177 | 0.0129 | weak |
| 3.200 | V2 (H s 48% and S p 39%) | C2 (Ca d 99%) | 0.0002, 0.0001, 0.0000 | 0.0001 | 0.0001 | 0.0000 | forbidden |
| 3.286 | V1 (H s 61%, Ca d 24% and S p 12%) | C3 (Ca d 75%) | 0.0019, 0.0138, 0.0323 | 0.0017 | 0.0119 | 0.0278 | weak |
| 3.329 | V4 (H s 45%, S p 36% and Ca d 13%) | C1 (Ca d 81%) | 0.0019, 0.1801, 0.0017 | 0.0017 | 0.1573 | 0.0015 | allowed |
| 3.344 | V3 (H s 46%, S p 32% and Ca d 15%) | C2 (Ca d 99%) | 0.0000, 0.0001, 0.0000 | 0.0000 | 0.0001 | 0.0000 | forbidden |
| 3.369 | V5 (H s 50%, S p 32% and Ca d 13%) | C1 (Ca d 81%) | 0.0025, 0.3095, 0.0014 | 0.0022 | 0.2737 | 0.0013 | allowed |
| 3.443 | V6 (H s 74% and Ca d 13%) | C1 (Ca d 81%) | 0.0022, 0.3091, 0.0001 | 0.0020 | 0.2793 | 0.0001 | allowed |
| 3.478 | V7 (S p 66%, Ca d 20% and H s 12%) | C1 (Ca d 81%) | 0.0000, 0.0016, 0.0002 | 0.0000 | 0.0015 | 0.0002 | weak |
| 3.504 | V8 (H s 86%) | C1 (Ca d 81%) | 0.0001, 0.0018, 0.0000 | 0.0001 | 0.0016 | 0.0000 | weak |

At Γ:

| ΔE (eV) | From | To | r² along x, y, z (Å²) | f along x | f along y | f along z | Kind |
| --- | --- | --- | --- | --- | --- | --- | --- |
| 2.419 | V1 (H s 61%, Ca d 24% and S p 12%) | C1 (Ca d 81%) | 0.0000, 0.0000, 0.0047 | 0.0000 | 0.0000 | 0.0030 | weak |
| 2.596 | V1 (H s 61%, Ca d 24% and S p 12%) | C2 (Ca d 100%) | 0.0000, 0.0000, 0.0000 | 0.0000 | 0.0000 | 0.0000 | forbidden |
| 2.894 | V2 (H s 49% and S p 39%) | C1 (Ca d 81%) | 0.0001, 0.0409, 0.0005 | 0.0001 | 0.0311 | 0.0003 | weak |
| 3.070 | V2 (H s 49% and S p 39%) | C2 (Ca d 100%) | 0.0001, 0.0000, 0.0000 | 0.0001 | 0.0000 | 0.0000 | forbidden |
| 3.113 | V3 (H s 40%, S p 37% and Ca d 17%) | C1 (Ca d 81%) | 0.0000, 0.0014, 0.0188 | 0.0000 | 0.0011 | 0.0153 | weak |
| 3.225 | V4 (H s 82%) | C1 (Ca d 81%) | 0.0000, 0.6415, 0.0000 | 0.0000 | 0.5431 | 0.0000 | allowed |
| 3.229 | V1 (H s 61%, Ca d 24% and S p 12%) | C3 (Ca d 74%) | 0.0000, 0.0000, 0.0361 | 0.0000 | 0.0000 | 0.0306 | weak |
| 3.268 | V5 (S p 77% and Ca d 20%) | C1 (Ca d 81%) | 0.0000, 0.0000, 0.0000 | 0.0000 | 0.0000 | 0.0000 | forbidden |
| 3.290 | V3 (H s 40%, S p 37% and Ca d 17%) | C2 (Ca d 100%) | 0.0000, 0.0000, 0.0000 | 0.0000 | 0.0000 | 0.0000 | forbidden |
| 3.332 | V6 (H s 78% and Ca d 12%) | C1 (Ca d 81%) | 0.0000, 0.3269, 0.0001 | 0.0000 | 0.2858 | 0.0001 | allowed |
| 3.375 | V7 (H s 94%) | C1 (Ca d 81%) | 0.0000, 0.0016, 0.0000 | 0.0000 | 0.0015 | 0.0000 | weak |
| 3.396 | V8 (S p 77% and Ca d 20%) | C1 (Ca d 81%) | 0.0000, 0.0000, 0.0000 | 0.0000 | 0.0000 | 0.0000 | forbidden |

At (0.5, 0, 0):

| ΔE (eV) | From | To | r² along x, y, z (Å²) | f along x | f along y | f along z | Kind |
| --- | --- | --- | --- | --- | --- | --- | --- |
| 3.186 | V1 (H s 86%) | C1 (Ca d 80% and Ca s 10%) | 0.9461, 0.0000, 0.0000 | 0.7911 | 0.0000 | 0.0000 | allowed |
| 3.244 | V1 (H s 86%) | C2 (Ca s 46% and Ca d 43%) | 0.0070, 0.0000, 0.0000 | 0.0060 | 0.0000 | 0.0000 | weak |
| 3.349 | V2 (H s 48%, S p 34% and Ca d 12%) | C1 (Ca d 80% and Ca s 10%) | 0.0095, 0.0001, 0.0004 | 0.0083 | 0.0001 | 0.0004 | weak |
| 3.398 | V3 (H s 55%, Ca d 20% and S p 16%) | C1 (Ca d 80% and Ca s 10%) | 0.0000, 0.0059, 0.0000 | 0.0000 | 0.0053 | 0.0000 | weak |
| 3.407 | V2 (H s 48%, S p 34% and Ca d 12%) | C2 (Ca s 46% and Ca d 43%) | 0.0000, 0.0000, 0.0005 | 0.0000 | 0.0000 | 0.0004 | forbidden |
| 3.421 | V4 (H s 59%, Ca d 21% and S p 12%) | C1 (Ca d 80% and Ca s 10%) | 0.0000, 0.0000, 0.0000 | 0.0000 | 0.0000 | 0.0000 | forbidden |
| 3.456 | V3 (H s 55%, Ca d 20% and S p 16%) | C2 (Ca s 46% and Ca d 43%) | 0.0000, 0.0003, 0.0012 | 0.0000 | 0.0003 | 0.0011 | weak |
| 3.479 | V4 (H s 59%, Ca d 21% and S p 12%) | C2 (Ca s 46% and Ca d 43%) | 0.0000, 0.0000, 0.0000 | 0.0000 | 0.0000 | 0.0000 | forbidden |
| 3.538 | V5 (H s 47%, S p 35% and Ca d 11%) | C1 (Ca d 80% and Ca s 10%) | 0.0533, 0.0000, 0.0000 | 0.0495 | 0.0000 | 0.0000 | weak |
| 3.596 | V5 (H s 47%, S p 35% and Ca d 11%) | C2 (Ca s 46% and Ca d 43%) | 0.0003, 0.0000, 0.0000 | 0.0002 | 0.0000 | 0.0000 | forbidden |
| 3.805 | V1 (H s 86%) | C3 (Ca d 64% and Ca s 15%) | 0.0005, 0.0000, 0.0722 | 0.0005 | 0.0000 | 0.0721 | allowed |
| 3.923 | V1 (H s 86%) | C4 (Ca d 69% and Ca s 18%) | 0.0011, 0.0000, 0.0001 | 0.0011 | 0.0000 | 0.0001 | weak |

The lowest transition, at Γ, goes from H s 61%, Ca d 24% and S p 12% to Ca d 81%. It is weak, with f = 0.003 along z. The lowest allowed one at the points listed lies 0.767 eV higher, at (0.5, 0, 0).

#### The spectrum

These are rows of VASP's imaginary part, every 0.1 eV and then every 0.5, on the 12×6×2 mesh, from just under the gap, before any shift.

```
  frequency dependent IMAGINARY DIELECTRIC FUNCTION (independent particle, no local field effects) density-density
     E(ev)      X         Y         Z
    2.200000    0.000000    0.000000    0.000000
    2.300000    0.000001    0.000005    0.000011
    2.400000    0.000028    0.000168    0.000349
    2.500000    0.000126    0.000747    0.001553
    2.600000    0.000109    0.000473    0.000977
    2.700000    0.000415    0.000292    0.000556
    2.800000    0.000697    0.000746    0.000848
    2.900000    0.000239    0.006122    0.000850
    3.000000    0.000245    0.017120    0.002632
    3.100000    0.005429    0.019580    0.007153
    3.200000    0.123994    0.048080    0.015507
    3.300000    0.409410    0.236255    0.028875
    3.400000    0.199929    0.373615    0.026319
    3.500000    0.037898    0.207677    0.025119
    3.600000    0.115081    0.107192    0.026707
    3.700000    0.402460    0.265243    0.041647
    3.800000    0.419171    0.817205    0.078014
    3.900000    0.570542    1.501402    0.194644
    4.000000    0.827138    1.332248    0.297836
    4.100000    0.460899    1.381817    0.470268
    4.200000    0.617171    2.256891    0.617302
    4.300000    1.085522    2.733432    0.688590
    4.400000    1.394097    2.535514    0.890223
    4.500000    1.420589    2.420074    1.197983
    4.600000    1.626860    2.616535    1.580673
    4.700000    2.421258    2.773887    1.859076
    4.800000    3.285083    3.623425    2.194288
    4.900000    3.475483    3.596103    2.671295
    5.000000    3.971949    3.695822    3.467472
    5.100000    5.213614    4.280148    3.777158
    5.200000    5.854738    4.707879    3.985213
    5.300000    6.744767    6.209989    4.544019
    5.400000    7.165724    6.457447    4.771643
    5.500000    7.081805    5.983738    4.681274
    5.600000    6.626943    5.478866    5.017992
    5.700000    6.903206    5.984573    6.372464
    5.800000    6.623881    6.461473    7.494403
    5.900000    6.144354    6.679506    7.436434
    6.000000    5.958835    6.630315    7.719817
    6.100000    6.346388    6.517380    6.673463
    6.200000    6.222466    5.877342    6.148792
    6.300000    6.168241    5.431615    6.586449
    6.400000    6.386177    5.351778    6.249208
    6.500000    6.435792    5.597956    6.355750
    6.600000    6.680420    6.057744    6.641752
    6.700000    6.411814    5.757098    6.434009
    6.800000    5.614095    5.115593    6.276520
    6.900000    5.567062    5.227864    6.111908
    7.000000    5.927715    5.692512    5.786289
    7.100000    6.223790    5.790191    5.207335
    7.200000    5.629137    5.075974    4.806189
    7.300000    4.818225    4.643961    4.556630
    7.400000    4.342362    4.408498    4.435683
    7.500000    4.350990    4.515373    4.403511
    7.600000    4.454951    4.480215    4.325817
    7.700000    4.091998    4.044234    4.073005
    7.800000    3.850369    4.002663    3.987487
    7.900000    4.154204    4.046890    3.845478
    8.000000    4.330740    4.130967    3.668290
    8.100000    3.929436    4.001540    3.535456
    8.200000    3.767559    3.860018    3.665320
    8.300000    3.705415    3.599640    3.900247
    8.400000    3.447677    3.407797    4.072891
    8.500000    3.313424    3.216119    4.033708
    8.600000    3.074566    2.906264    3.861668
    8.700000    3.055862    3.095590    3.817850
    8.800000    3.048162    3.115833    3.550174
    8.900000    2.673134    2.753624    3.412386
    9.000000    2.533223    2.599711    3.476306
    9.100000    2.573659    2.667609    3.329419
    9.200000    2.391279    2.597941    3.100154
    9.300000    2.339306    2.448172    2.877656
    9.400000    2.522723    2.424008    2.766696
    9.500000    2.628999    2.563790    2.654892
    9.600000    2.614078    2.559500    2.492794
    9.700000    2.587633    2.470617    2.334201
    9.800000    2.472866    2.462736    2.260846
    9.900000    2.447303    2.439699    2.265407
   10.000000    2.631537    2.481846    2.213956
   10.100000    2.593201    2.383937    2.147548
   10.200000    2.407511    2.298652    2.073911
   10.300000    2.408590    2.296455    2.202789
   10.400000    2.430311    2.288063    2.362422
   10.500000    2.223841    2.200081    2.364685
   10.600000    1.993275    2.083069    2.150888
   10.700000    1.973231    2.119053    2.046812
   10.800000    2.002502    2.150709    1.960596
   10.900000    2.006197    2.053871    1.943813
   11.000000    1.954413    1.916814    2.024939
   11.100000    1.917976    1.904256    1.962228
   11.200000    1.877842    1.871802    1.916857
   11.300000    1.741935    1.716444    1.744122
   11.400000    1.652300    1.708324    1.585129
   11.500000    1.610270    1.700939    1.570483
   11.600000    1.617637    1.639614    1.533275
   11.700000    1.519350    1.537686    1.511891
   11.800000    1.394872    1.414461    1.486300
   11.900000    1.396803    1.341107    1.417891
   12.000000    1.439694    1.366270    1.365647
   12.100000    1.385114    1.355702    1.354796
   12.200000    1.283879    1.292123    1.316662
   12.300000    1.150586    1.214462    1.303181
   12.400000    1.095201    1.168858    1.269006
   12.500000    1.062911    1.115491    1.224868
   13.000000    0.924790    1.018362    0.911595
   13.500000    0.810135    0.841567    0.769019
   14.000000    0.652073    0.679092    0.665592
   14.500000    0.542109    0.550865    0.536447
   15.000000    0.493987    0.497427    0.404235
   15.500000    0.424234    0.428208    0.341157
   16.000000    0.338788    0.350668    0.331522
   16.500000    0.295755    0.318589    0.345341
   17.000000    0.247114    0.254535    0.348550
   17.500000    0.219440    0.234614    0.301711
   18.000000    0.213459    0.220624    0.248842
   18.500000    0.185683    0.177630    0.190782
   19.000000    0.160320    0.166544    0.163607
   19.500000    0.128209    0.140089    0.148349
   20.000000    0.124548    0.124061    0.140538
   20.500000    0.112319    0.111597    0.120561
```

Every transition under 30 eV was moved up by the 0.644 eV that brings the gap to HSE06's, with its dipole kept, and ε₁ was found again. That takes the mean static permittivity from 3.94 to 3.69, with principal values from 3.59 to 3.75.

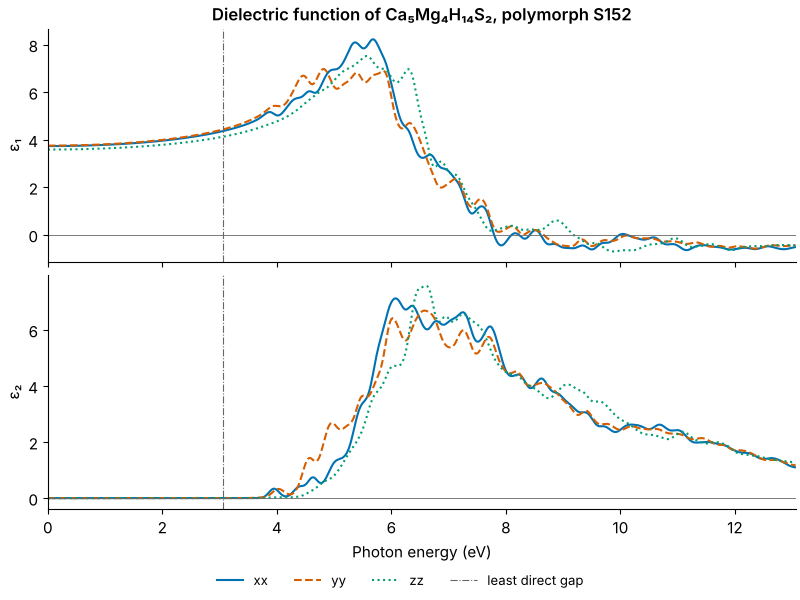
The real (top) and imaginary (bottom) diagonal parts of the dielectric tensor from independent transitions in r²SCAN+rVV10, moved up by 0.64 eV to HSE06's gap, smoothed by 0.05 eV.

The table gives the tensor that results, in the axes above, each value as a mean over 0.02 eV. The complex index is n + ik = √ε, the absorption coefficient is α = 4πk/λ, and the reflectance face on is |(√ε − 1)/(√ε + 1)|². In the table n, k and α are those of the mean of the tensor's diagonal, and R is the mean over its three principal polarisations.

| Energy (eV) | ε₁ xx | ε₁ yy | ε₁ zz | ε₁ xy | ε₁ xz | ε₁ yz | ε₂ xx | ε₂ yy | ε₂ zz | ε₂ xy | ε₂ xz | ε₂ yz | n | k | α (1/µm) | R (%) |
| --- | --- | --- | --- | --- | --- | --- | --- | --- | --- | --- | --- | --- | --- | --- | --- | --- |
| 0.0 | 3.73 | 3.75 | 3.59 | 0.00 | 0.00 | 0.00 | 0.00 | 0.00 | 0.00 | 0.00 | 0.00 | 0.00 | 1.920 | 0.000 | 0.00 | 9.9 |
| 0.5 | 3.74 | 3.76 | 3.60 | 0.00 | 0.00 | 0.00 | 0.00 | 0.00 | 0.00 | 0.00 | 0.00 | 0.00 | 1.924 | 0.000 | 0.00 | 10.0 |
| 1.0 | 3.78 | 3.80 | 3.63 | 0.00 | 0.00 | 0.00 | 0.00 | 0.00 | 0.00 | 0.00 | 0.00 | 0.00 | 1.934 | 0.000 | 0.00 | 10.1 |
| 1.5 | 3.85 | 3.88 | 3.69 | 0.00 | 0.00 | 0.00 | 0.00 | 0.00 | 0.00 | 0.00 | 0.00 | 0.00 | 1.951 | 0.000 | 0.00 | 10.4 |
| 2.0 | 3.96 | 3.99 | 3.78 | 0.00 | 0.00 | 0.00 | 0.00 | 0.00 | 0.00 | 0.00 | 0.00 | 0.00 | 1.977 | 0.000 | 0.00 | 10.8 |
| 2.1 | 3.98 | 4.02 | 3.81 | 0.00 | 0.00 | 0.00 | 0.00 | 0.00 | 0.00 | 0.00 | 0.00 | 0.00 | 1.984 | 0.000 | 0.00 | 10.9 |
| 2.2 | 4.01 | 4.05 | 3.83 | 0.00 | 0.00 | 0.00 | 0.00 | 0.00 | 0.00 | 0.00 | 0.00 | 0.00 | 1.991 | 0.000 | 0.00 | 11.0 |
| 2.3 | 4.04 | 4.08 | 3.86 | 0.00 | 0.00 | 0.00 | 0.00 | 0.00 | 0.00 | 0.00 | 0.00 | 0.00 | 1.998 | 0.000 | 0.00 | 11.1 |
| 2.4 | 4.07 | 4.12 | 3.88 | 0.00 | 0.00 | 0.00 | 0.00 | 0.00 | 0.00 | 0.00 | 0.00 | 0.00 | 2.006 | 0.000 | 0.00 | 11.2 |
| 2.5 | 4.11 | 4.15 | 3.91 | 0.00 | 0.00 | 0.00 | 0.00 | 0.00 | 0.00 | 0.00 | 0.00 | 0.00 | 2.015 | 0.000 | 0.00 | 11.3 |
| 2.6 | 4.15 | 4.19 | 3.94 | 0.00 | 0.00 | 0.00 | 0.00 | 0.00 | 0.00 | 0.00 | 0.00 | 0.00 | 2.024 | 0.000 | 0.00 | 11.5 |
| 2.7 | 4.19 | 4.24 | 3.98 | 0.00 | 0.00 | 0.00 | 0.00 | 0.00 | 0.00 | 0.00 | 0.00 | 0.00 | 2.033 | 0.000 | 0.00 | 11.6 |
| 2.8 | 4.23 | 4.29 | 4.02 | 0.00 | 0.00 | 0.00 | 0.00 | 0.00 | 0.00 | 0.00 | 0.00 | 0.00 | 2.044 | 0.000 | 0.00 | 11.8 |
| 2.9 | 4.28 | 4.34 | 4.06 | 0.00 | 0.00 | 0.00 | 0.00 | 0.00 | 0.00 | 0.00 | 0.00 | 0.00 | 2.055 | 0.000 | 0.00 | 11.9 |
| 3.0 | 4.33 | 4.39 | 4.10 | 0.00 | 0.00 | 0.00 | 0.00 | 0.00 | 0.00 | 0.00 | 0.00 | 0.00 | 2.067 | 0.000 | 0.00 | 12.1 |
| 3.1 | 4.38 | 4.46 | 4.14 | 0.00 | 0.00 | 0.00 | 0.00 | 0.00 | 0.00 | 0.00 | 0.00 | 0.00 | 2.080 | 0.000 | 0.00 | 12.3 |
| 3.2 | 4.45 | 4.52 | 4.19 | 0.00 | 0.00 | 0.00 | 0.00 | 0.00 | 0.00 | 0.00 | 0.00 | 0.00 | 2.094 | 0.000 | 0.01 | 12.5 |
| 3.3 | 4.51 | 4.60 | 4.24 | 0.00 | 0.00 | 0.00 | 0.00 | 0.00 | 0.00 | 0.00 | 0.00 | 0.00 | 2.110 | 0.000 | 0.00 | 12.7 |
| 3.4 | 4.59 | 4.68 | 4.30 | 0.00 | 0.00 | 0.00 | 0.00 | 0.00 | 0.00 | 0.00 | 0.00 | 0.00 | 2.127 | 0.000 | 0.01 | 13.0 |
| 3.5 | 4.67 | 4.78 | 4.36 | 0.00 | 0.00 | 0.00 | 0.00 | 0.00 | 0.00 | 0.00 | 0.00 | 0.00 | 2.146 | 0.000 | 0.01 | 13.3 |
| 3.6 | 4.77 | 4.89 | 4.43 | 0.00 | 0.00 | 0.00 | 0.00 | 0.01 | 0.00 | 0.00 | 0.00 | 0.00 | 2.168 | 0.001 | 0.04 | 13.6 |
| 3.7 | 4.90 | 5.01 | 4.51 | 0.00 | 0.00 | 0.00 | 0.00 | 0.02 | 0.00 | 0.00 | 0.00 | 0.00 | 2.193 | 0.002 | 0.07 | 13.9 |
| 3.8 | 5.10 | 5.18 | 4.59 | 0.00 | 0.00 | 0.00 | 0.05 | 0.03 | 0.01 | 0.00 | 0.00 | 0.00 | 2.227 | 0.007 | 0.25 | 14.4 |
| 3.9 | 5.20 | 5.40 | 4.68 | 0.00 | 0.00 | 0.00 | 0.32 | 0.15 | 0.02 | 0.00 | 0.00 | 0.00 | 2.258 | 0.037 | 1.45 | 14.9 |
| 4.0 | 4.97 | 5.43 | 4.76 | 0.00 | 0.00 | 0.00 | 0.32 | 0.35 | 0.03 | 0.00 | 0.00 | 0.00 | 2.248 | 0.052 | 2.12 | 14.8 |
| 4.1 | 5.12 | 5.39 | 4.87 | 0.00 | 0.00 | 0.00 | 0.07 | 0.28 | 0.02 | 0.00 | 0.00 | 0.00 | 2.264 | 0.028 | 1.15 | 15.0 |
| 4.2 | 5.45 | 5.65 | 5.00 | 0.00 | 0.00 | 0.00 | 0.06 | 0.12 | 0.02 | 0.00 | 0.00 | 0.00 | 2.316 | 0.014 | 0.60 | 15.7 |
| 4.3 | 5.73 | 6.11 | 5.15 | 0.00 | 0.00 | 0.00 | 0.26 | 0.16 | 0.03 | 0.00 | 0.00 | 0.00 | 2.381 | 0.031 | 1.37 | 16.7 |
| 4.4 | 5.74 | 6.63 | 5.34 | 0.00 | 0.00 | 0.00 | 0.46 | 0.52 | 0.06 | 0.00 | 0.00 | 0.00 | 2.430 | 0.071 | 3.18 | 17.4 |
| 4.5 | 5.95 | 6.73 | 5.56 | 0.00 | 0.00 | 0.00 | 0.42 | 1.30 | 0.14 | 0.00 | 0.00 | 0.01 | 2.469 | 0.125 | 5.72 | 18.1 |
| 4.6 | 6.07 | 6.23 | 5.73 | 0.01 | 0.00 | -0.01 | 0.79 | 1.47 | 0.25 | 0.00 | 0.01 | 0.00 | 2.457 | 0.171 | 7.98 | 18.0 |
| 4.7 | 5.90 | 6.55 | 5.94 | 0.00 | 0.00 | 0.00 | 0.63 | 1.21 | 0.38 | 0.00 | 0.00 | -0.01 | 2.480 | 0.149 | 7.10 | 18.3 |
| 4.8 | 6.44 | 7.08 | 6.08 | 0.00 | 0.00 | 0.00 | 0.49 | 1.82 | 0.57 | 0.00 | 0.01 | 0.00 | 2.562 | 0.187 | 9.10 | 19.5 |
| 4.9 | 6.89 | 6.77 | 6.22 | 0.00 | 0.00 | 0.00 | 0.88 | 2.63 | 0.66 | 0.00 | 0.02 | 0.01 | 2.588 | 0.268 | 13.33 | 20.2 |
| 5.0 | 6.95 | 6.13 | 6.50 | 0.00 | -0.02 | -0.01 | 1.33 | 2.70 | 0.78 | 0.00 | 0.01 | 0.00 | 2.574 | 0.311 | 15.78 | 20.2 |
| 5.1 | 7.01 | 6.18 | 6.77 | 0.00 | -0.01 | 0.00 | 1.38 | 2.38 | 1.06 | 0.00 | 0.00 | -0.01 | 2.598 | 0.309 | 16.00 | 20.4 |
| 5.2 | 7.41 | 6.40 | 6.95 | 0.00 | -0.01 | 0.00 | 1.50 | 2.56 | 1.42 | 0.00 | 0.00 | 0.00 | 2.653 | 0.344 | 18.14 | 21.3 |
| 5.3 | 8.02 | 6.55 | 7.04 | 0.00 | -0.01 | 0.00 | 1.99 | 2.65 | 1.73 | 0.01 | 0.01 | -0.01 | 2.712 | 0.391 | 21.02 | 22.2 |
| 5.4 | 8.12 | 6.96 | 7.22 | 0.00 | -0.02 | 0.01 | 2.97 | 3.22 | 2.03 | 0.01 | 0.01 | 0.01 | 2.771 | 0.494 | 27.05 | 23.4 |
| 5.5 | 7.77 | 6.39 | 7.43 | -0.01 | -0.04 | -0.02 | 3.43 | 3.76 | 2.42 | 0.01 | 0.01 | 0.02 | 2.746 | 0.584 | 32.53 | 23.7 |
| 5.6 | 8.02 | 6.49 | 7.58 | -0.01 | -0.06 | -0.04 | 3.60 | 3.52 | 3.14 | 0.00 | -0.02 | -0.01 | 2.782 | 0.615 | 34.88 | 24.2 |
| 5.7 | 8.33 | 6.77 | 7.17 | -0.02 | -0.05 | -0.02 | 4.68 | 4.05 | 3.71 | 0.00 | -0.04 | -0.03 | 2.822 | 0.735 | 42.46 | 25.4 |
| 5.8 | 7.76 | 6.76 | 6.98 | 0.00 | -0.04 | -0.02 | 5.62 | 4.46 | 3.88 | -0.01 | -0.07 | -0.02 | 2.803 | 0.830 | 48.78 | 26.0 |
| 5.9 | 7.33 | 7.04 | 7.00 | 0.00 | 0.01 | -0.03 | 6.35 | 5.48 | 4.26 | 0.00 | -0.09 | -0.06 | 2.832 | 0.947 | 56.64 | 27.3 |
| 6.0 | 6.34 | 5.75 | 6.60 | -0.01 | 0.03 | 0.03 | 7.06 | 6.58 | 4.76 | 0.00 | -0.07 | -0.06 | 2.736 | 1.121 | 68.16 | 28.1 |
| 6.1 | 5.30 | 4.67 | 6.34 | -0.02 | 0.04 | 0.02 | 7.18 | 6.21 | 4.68 | 0.00 | -0.07 | -0.03 | 2.603 | 1.157 | 71.51 | 27.5 |
| 6.2 | 4.56 | 4.38 | 6.63 | -0.01 | 0.07 | 0.05 | 6.74 | 5.63 | 4.79 | -0.03 | -0.07 | -0.05 | 2.541 | 1.126 | 70.73 | 26.8 |
| 6.3 | 4.49 | 4.79 | 7.12 | 0.01 | 0.10 | 0.08 | 6.75 | 5.66 | 5.66 | -0.03 | -0.01 | 0.00 | 2.608 | 1.155 | 73.75 | 27.6 |
| 6.4 | 3.69 | 4.53 | 6.45 | 0.03 | 0.07 | 0.04 | 6.90 | 6.29 | 7.18 | 0.00 | 0.01 | 0.03 | 2.575 | 1.319 | 85.55 | 29.2 |
| 6.5 | 3.22 | 4.00 | 5.05 | 0.01 | 0.07 | 0.02 | 6.35 | 6.61 | 7.52 | 0.01 | 0.02 | 0.02 | 2.455 | 1.391 | 91.62 | 29.2 |
| 6.6 | 3.25 | 3.28 | 4.27 | 0.00 | 0.03 | 0.02 | 5.96 | 6.70 | 7.60 | 0.00 | 0.06 | 0.02 | 2.372 | 1.424 | 95.23 | 29.1 |
| 6.7 | 3.45 | 2.71 | 2.87 | 0.00 | -0.02 | 0.01 | 6.14 | 6.59 | 7.30 | 0.00 | 0.01 | 0.03 | 2.273 | 1.469 | 99.73 | 29.4 |
| 6.8 | 2.95 | 2.04 | 2.91 | 0.00 | 0.02 | -0.01 | 6.38 | 6.21 | 6.11 | 0.01 | -0.03 | 0.00 | 2.168 | 1.438 | 99.09 | 28.4 |
| 6.9 | 2.78 | 1.97 | 3.15 | -0.01 | 0.06 | 0.02 | 6.11 | 5.54 | 6.48 | -0.01 | 0.00 | -0.01 | 2.149 | 1.407 | 98.42 | 27.8 |
| 7.0 | 2.71 | 2.17 | 2.56 | 0.01 | 0.04 | 0.02 | 6.31 | 5.36 | 6.42 | -0.01 | 0.02 | 0.00 | 2.121 | 1.421 | 100.81 | 27.8 |
| 7.1 | 2.38 | 2.38 | 2.57 | 0.00 | 0.04 | 0.02 | 6.40 | 5.40 | 6.22 | 0.02 | 0.02 | 0.00 | 2.113 | 1.421 | 102.29 | 27.8 |
| 7.2 | 2.09 | 2.26 | 2.36 | -0.03 | 0.02 | 0.03 | 6.59 | 5.93 | 6.56 | -0.03 | 0.03 | 0.00 | 2.119 | 1.501 | 109.55 | 29.2 |
| 7.3 | 1.31 | 1.45 | 1.73 | 0.02 | 0.02 | 0.03 | 6.65 | 6.00 | 6.55 | -0.05 | 0.01 | 0.03 | 2.008 | 1.593 | 117.86 | 30.7 |
| 7.4 | 0.78 | 1.08 | 1.36 | 0.03 | 0.03 | -0.01 | 5.92 | 5.36 | 6.33 | -0.01 | 0.02 | 0.02 | 1.876 | 1.564 | 117.31 | 30.0 |
| 7.5 | 1.11 | 1.46 | 1.00 | 0.01 | 0.01 | 0.00 | 5.49 | 5.06 | 6.21 | 0.00 | 0.02 | 0.00 | 1.858 | 1.504 | 114.30 | 28.7 |
| 7.6 | 1.25 | 1.53 | 0.53 | 0.02 | 0.01 | 0.01 | 5.74 | 5.50 | 5.96 | -0.02 | -0.01 | -0.01 | 1.863 | 1.539 | 118.55 | 29.5 |
| 7.7 | 0.82 | 0.95 | 0.16 | 0.05 | 0.04 | 0.03 | 6.20 | 5.85 | 5.46 | 0.01 | -0.01 | 0.00 | 1.805 | 1.617 | 126.21 | 31.2 |
| 7.8 | -0.12 | 0.15 | 0.18 | 0.02 | 0.06 | 0.03 | 5.95 | 5.41 | 4.93 | 0.04 | 0.03 | 0.01 | 1.659 | 1.638 | 129.47 | 31.9 |
| 7.9 | -0.51 | 0.12 | 0.25 | -0.01 | 0.04 | 0.03 | 5.17 | 4.79 | 4.67 | 0.02 | 0.05 | 0.02 | 1.554 | 1.569 | 125.62 | 30.8 |
| 8.0 | -0.33 | 0.23 | 0.35 | 0.00 | 0.02 | 0.01 | 4.47 | 4.48 | 4.48 | 0.01 | 0.05 | 0.04 | 1.510 | 1.483 | 120.22 | 29.0 |
| 8.1 | 0.03 | 0.41 | 0.39 | 0.00 | 0.01 | -0.01 | 4.32 | 4.43 | 4.41 | 0.00 | 0.04 | 0.02 | 1.529 | 1.435 | 117.78 | 27.7 |
| 8.2 | 0.09 | 0.22 | 0.32 | 0.01 | 0.00 | 0.00 | 4.43 | 4.57 | 4.39 | 0.00 | 0.03 | 0.01 | 1.530 | 1.459 | 121.26 | 28.3 |
| 8.3 | -0.21 | -0.05 | 0.17 | 0.01 | 0.02 | 0.01 | 4.32 | 4.22 | 4.18 | 0.01 | 0.02 | 0.01 | 1.452 | 1.461 | 122.93 | 28.7 |
| 8.4 | -0.08 | 0.15 | 0.24 | 0.00 | 0.02 | 0.02 | 3.87 | 3.97 | 4.01 | 0.01 | 0.02 | 0.01 | 1.423 | 1.388 | 118.15 | 27.0 |
| 8.5 | 0.25 | 0.22 | 0.21 | 0.01 | 0.04 | 0.02 | 3.99 | 4.03 | 3.92 | 0.01 | 0.04 | 0.03 | 1.451 | 1.371 | 118.08 | 26.4 |
| 8.6 | 0.06 | 0.14 | 0.20 | 0.00 | 0.02 | 0.01 | 4.33 | 4.11 | 3.76 | 0.03 | 0.07 | 0.03 | 1.449 | 1.403 | 122.29 | 27.2 |
| 8.7 | -0.41 | -0.11 | 0.30 | -0.02 | 0.00 | 0.01 | 4.13 | 4.09 | 3.56 | 0.02 | 0.06 | 0.03 | 1.387 | 1.414 | 124.70 | 27.9 |
| 8.8 | -0.39 | -0.26 | 0.55 | -0.01 | -0.01 | 0.01 | 3.78 | 3.92 | 3.58 | 0.00 | 0.05 | 0.03 | 1.365 | 1.377 | 122.78 | 27.2 |
| 8.9 | -0.41 | -0.43 | 0.62 | -0.01 | -0.01 | 0.00 | 3.77 | 3.73 | 3.79 | 0.01 | 0.05 | 0.04 | 1.359 | 1.385 | 124.90 | 27.6 |
| 9.0 | -0.57 | -0.45 | 0.48 | -0.01 | -0.03 | -0.02 | 3.56 | 3.48 | 4.03 | 0.01 | 0.06 | 0.04 | 1.325 | 1.392 | 126.96 | 28.3 |
| 9.1 | -0.55 | -0.49 | 0.17 | -0.01 | -0.04 | -0.03 | 3.38 | 3.33 | 4.07 | 0.00 | 0.03 | 0.02 | 1.287 | 1.395 | 128.65 | 28.6 |
| 9.2 | -0.59 | -0.48 | -0.06 | -0.01 | -0.01 | 0.00 | 3.18 | 3.01 | 3.93 | 0.00 | 0.03 | 0.02 | 1.229 | 1.373 | 128.06 | 28.6 |
| 9.3 | -0.44 | -0.15 | -0.15 | -0.01 | -0.03 | -0.02 | 3.03 | 2.95 | 3.83 | 0.00 | 0.05 | 0.04 | 1.231 | 1.328 | 125.13 | 27.0 |
| 9.4 | -0.48 | -0.28 | -0.39 | 0.00 | -0.04 | -0.03 | 3.10 | 3.19 | 3.71 | -0.01 | 0.03 | 0.01 | 1.219 | 1.368 | 130.31 | 28.3 |
| 9.5 | -0.67 | -0.53 | -0.37 | 0.00 | -0.04 | -0.02 | 2.85 | 2.91 | 3.42 | 0.00 | 0.02 | 0.01 | 1.136 | 1.346 | 129.62 | 28.9 |
| 9.6 | -0.47 | -0.38 | -0.33 | -0.01 | -0.03 | -0.02 | 2.54 | 2.64 | 3.46 | 0.00 | 0.02 | 0.01 | 1.120 | 1.284 | 124.94 | 27.2 |
| 9.7 | -0.32 | -0.20 | -0.54 | -0.01 | -0.05 | -0.02 | 2.59 | 2.63 | 3.42 | -0.01 | 0.02 | 0.01 | 1.129 | 1.276 | 125.41 | 26.6 |
| 9.8 | -0.35 | -0.25 | -0.68 | 0.00 | -0.05 | -0.03 | 2.48 | 2.66 | 3.20 | -0.01 | 0.00 | 0.01 | 1.091 | 1.273 | 126.44 | 27.1 |
| 9.9 | -0.17 | -0.26 | -0.72 | 0.00 | -0.05 | -0.02 | 2.32 | 2.50 | 2.97 | 0.00 | -0.01 | 0.00 | 1.060 | 1.227 | 123.13 | 26.1 |
| 10.0 | 0.05 | -0.13 | -0.66 | 0.00 | -0.03 | -0.02 | 2.43 | 2.41 | 2.80 | 0.00 | -0.02 | 0.00 | 1.075 | 1.184 | 120.00 | 24.6 |
| 10.1 | 0.02 | 0.00 | -0.65 | 0.00 | -0.02 | -0.02 | 2.60 | 2.50 | 2.71 | 0.00 | -0.01 | -0.01 | 1.096 | 1.188 | 121.59 | 24.6 |
| 10.2 | -0.09 | -0.09 | -0.66 | 0.00 | -0.02 | -0.01 | 2.63 | 2.59 | 2.57 | -0.01 | -0.01 | -0.02 | 1.079 | 1.203 | 124.33 | 25.3 |
| 10.3 | -0.15 | -0.16 | -0.62 | 0.00 | -0.01 | 0.00 | 2.60 | 2.50 | 2.40 | 0.00 | -0.02 | -0.01 | 1.051 | 1.190 | 124.19 | 25.4 |
| 10.4 | -0.23 | -0.14 | -0.51 | 0.00 | 0.00 | 0.00 | 2.53 | 2.47 | 2.28 | 0.00 | -0.01 | 0.01 | 1.038 | 1.170 | 123.36 | 25.0 |
| 10.5 | -0.16 | -0.15 | -0.41 | 0.00 | 0.00 | -0.01 | 2.43 | 2.44 | 2.26 | -0.01 | 0.01 | 0.01 | 1.037 | 1.146 | 122.01 | 24.2 |
| 10.6 | -0.08 | -0.16 | -0.40 | 0.01 | -0.02 | -0.02 | 2.55 | 2.47 | 2.24 | 0.00 | 0.00 | -0.01 | 1.053 | 1.150 | 123.57 | 24.1 |
| 10.7 | -0.28 | -0.28 | -0.37 | -0.01 | -0.02 | -0.01 | 2.66 | 2.44 | 2.18 | 0.00 | -0.01 | -0.01 | 1.033 | 1.174 | 127.35 | 25.1 |
| 10.8 | -0.43 | -0.29 | -0.31 | 0.00 | -0.01 | -0.01 | 2.48 | 2.32 | 2.09 | 0.00 | -0.01 | -0.01 | 0.994 | 1.154 | 126.33 | 25.1 |
| 10.9 | -0.38 | -0.26 | -0.15 | 0.00 | -0.01 | 0.00 | 2.39 | 2.30 | 2.13 | 0.00 | 0.00 | 0.00 | 1.007 | 1.129 | 124.78 | 24.0 |
| 11.0 | -0.44 | -0.30 | -0.15 | 0.00 | -0.02 | 0.00 | 2.44 | 2.29 | 2.30 | 0.01 | 0.00 | 0.00 | 1.017 | 1.153 | 128.53 | 24.6 |
| 11.1 | -0.64 | -0.38 | -0.33 | -0.01 | -0.01 | -0.01 | 2.34 | 2.25 | 2.40 | 0.00 | -0.01 | 0.00 | 0.980 | 1.188 | 133.61 | 26.5 |
| 11.2 | -0.65 | -0.39 | -0.52 | 0.00 | 0.00 | -0.01 | 2.07 | 2.11 | 2.24 | -0.01 | 0.00 | -0.01 | 0.917 | 1.167 | 132.46 | 27.2 |
| 11.3 | -0.49 | -0.31 | -0.50 | 0.00 | 0.00 | 0.00 | 1.97 | 2.09 | 2.08 | 0.00 | 0.01 | 0.00 | 0.910 | 1.124 | 128.74 | 25.9 |
| 11.4 | -0.43 | -0.35 | -0.48 | 0.00 | -0.02 | -0.01 | 1.99 | 2.15 | 2.00 | 0.00 | 0.01 | 0.00 | 0.914 | 1.121 | 129.50 | 25.7 |
| 11.5 | -0.44 | -0.47 | -0.41 | 0.00 | -0.01 | -0.01 | 2.00 | 2.11 | 1.93 | 0.00 | 0.00 | 0.00 | 0.900 | 1.118 | 130.34 | 25.9 |
| 11.6 | -0.50 | -0.52 | -0.37 | 0.00 | -0.02 | -0.01 | 1.99 | 1.98 | 2.00 | 0.00 | 0.00 | -0.01 | 0.888 | 1.119 | 131.57 | 26.3 |
| 11.7 | -0.51 | -0.46 | -0.49 | 0.00 | -0.02 | 0.00 | 1.92 | 1.89 | 1.99 | 0.00 | -0.01 | -0.01 | 0.868 | 1.114 | 132.08 | 26.6 |
| 11.8 | -0.56 | -0.49 | -0.55 | -0.01 | -0.01 | -0.01 | 1.91 | 1.91 | 1.95 | 0.00 | -0.01 | -0.01 | 0.856 | 1.125 | 134.50 | 27.3 |
| 11.9 | -0.63 | -0.56 | -0.66 | 0.00 | -0.01 | 0.00 | 1.80 | 1.78 | 1.84 | -0.01 | -0.01 | -0.01 | 0.803 | 1.124 | 135.56 | 28.9 |
| 12.0 | -0.61 | -0.48 | -0.63 | 0.00 | -0.01 | 0.00 | 1.69 | 1.70 | 1.64 | 0.00 | -0.01 | 0.00 | 0.773 | 1.083 | 131.66 | 28.4 |
| 12.1 | -0.56 | -0.48 | -0.53 | 0.00 | 0.00 | 0.00 | 1.62 | 1.71 | 1.57 | 0.00 | -0.01 | 0.00 | 0.772 | 1.059 | 129.85 | 27.5 |
| 12.2 | -0.54 | -0.53 | -0.50 | 0.00 | 0.00 | 0.00 | 1.62 | 1.67 | 1.55 | -0.01 | -0.01 | 0.00 | 0.765 | 1.054 | 130.33 | 27.6 |
| 12.3 | -0.61 | -0.58 | -0.48 | 0.01 | 0.00 | 0.00 | 1.58 | 1.59 | 1.52 | 0.00 | 0.00 | 0.00 | 0.743 | 1.051 | 131.04 | 28.3 |
| 12.4 | -0.60 | -0.58 | -0.48 | 0.00 | 0.00 | 0.00 | 1.44 | 1.47 | 1.50 | 0.00 | 0.00 | 0.00 | 0.712 | 1.031 | 129.55 | 28.7 |
| 12.5 | -0.50 | -0.52 | -0.49 | 0.00 | 0.00 | 0.00 | 1.38 | 1.36 | 1.45 | 0.00 | 0.00 | 0.00 | 0.700 | 0.997 | 126.32 | 27.9 |
| 12.6 | -0.47 | -0.43 | -0.47 | 0.00 | 0.00 | 0.00 | 1.43 | 1.35 | 1.38 | 0.00 | 0.00 | 0.00 | 0.708 | 0.979 | 125.03 | 26.9 |
| 12.7 | -0.55 | -0.44 | -0.43 | 0.00 | 0.00 | 0.01 | 1.42 | 1.37 | 1.36 | 0.00 | -0.01 | 0.00 | 0.703 | 0.985 | 126.75 | 27.3 |
| 12.8 | -0.60 | -0.47 | -0.44 | 0.00 | 0.00 | 0.00 | 1.34 | 1.32 | 1.33 | 0.00 | 0.00 | 0.01 | 0.677 | 0.982 | 127.45 | 28.3 |
| 12.9 | -0.61 | -0.48 | -0.42 | 0.00 | 0.01 | -0.01 | 1.20 | 1.24 | 1.31 | 0.00 | 0.00 | 0.00 | 0.650 | 0.963 | 125.92 | 28.9 |
| 13.0 | -0.54 | -0.45 | -0.44 | 0.00 | 0.01 | 0.00 | 1.11 | 1.19 | 1.29 | 0.00 | 0.01 | 0.00 | 0.637 | 0.939 | 123.75 | 28.6 |
| 13.5 | -0.37 | -0.28 | -0.45 | 0.00 | 0.00 | 0.00 | 0.94 | 1.02 | 1.02 | 0.00 | 0.00 | 0.00 | 0.587 | 0.845 | 115.60 | 27.4 |
| 14.0 | -0.27 | -0.32 | -0.30 | 0.00 | 0.00 | -0.01 | 0.82 | 0.91 | 0.83 | 0.00 | 0.00 | 0.00 | 0.553 | 0.774 | 109.84 | 26.5 |
| 14.5 | -0.20 | -0.21 | -0.22 | 0.00 | -0.01 | -0.01 | 0.63 | 0.67 | 0.68 | 0.00 | 0.00 | 0.00 | 0.492 | 0.672 | 98.75 | 26.5 |
| 15.0 | -0.11 | -0.11 | -0.14 | 0.00 | 0.00 | 0.00 | 0.56 | 0.58 | 0.56 | 0.00 | 0.00 | 0.00 | 0.478 | 0.592 | 90.02 | 24.6 |
| 15.5 | 0.01 | 0.01 | -0.06 | 0.00 | 0.00 | 0.00 | 0.49 | 0.50 | 0.46 | 0.00 | 0.00 | 0.00 | 0.486 | 0.499 | 78.42 | 21.0 |
| 16.0 | 0.09 | 0.09 | 0.11 | 0.00 | 0.00 | 0.00 | 0.41 | 0.45 | 0.37 | 0.00 | 0.00 | 0.00 | 0.507 | 0.403 | 65.39 | 16.7 |
| 16.5 | 0.15 | 0.16 | 0.25 | 0.00 | 0.00 | 0.00 | 0.35 | 0.36 | 0.32 | 0.00 | 0.00 | 0.00 | 0.538 | 0.320 | 53.47 | 12.9 |
| 17.0 | 0.22 | 0.23 | 0.33 | 0.00 | 0.00 | 0.00 | 0.31 | 0.33 | 0.34 | 0.00 | 0.00 | 0.00 | 0.582 | 0.282 | 48.51 | 10.0 |
| 17.5 | 0.29 | 0.29 | 0.37 | 0.00 | -0.01 | 0.00 | 0.25 | 0.26 | 0.33 | 0.00 | 0.00 | 0.00 | 0.607 | 0.231 | 40.90 | 8.0 |
| 18.0 | 0.36 | 0.36 | 0.35 | 0.00 | 0.00 | 0.00 | 0.22 | 0.24 | 0.33 | 0.00 | 0.00 | 0.00 | 0.630 | 0.209 | 38.11 | 6.7 |
| 18.5 | 0.42 | 0.43 | 0.39 | 0.00 | 0.00 | 0.00 | 0.22 | 0.22 | 0.25 | 0.00 | 0.00 | 0.00 | 0.666 | 0.172 | 32.20 | 5.0 |
| 19.0 | 0.47 | 0.47 | 0.44 | 0.00 | 0.00 | 0.00 | 0.18 | 0.19 | 0.20 | 0.00 | 0.00 | 0.00 | 0.691 | 0.137 | 26.39 | 4.0 |
| 19.5 | 0.52 | 0.52 | 0.51 | 0.00 | 0.00 | 0.00 | 0.17 | 0.18 | 0.17 | 0.00 | 0.00 | 0.00 | 0.728 | 0.119 | 23.46 | 2.9 |
| 20.0 | 0.56 | 0.56 | 0.56 | 0.00 | 0.00 | 0.00 | 0.15 | 0.16 | 0.15 | 0.00 | 0.00 | 0.00 | 0.756 | 0.102 | 20.66 | 2.3 |
| 20.5 | 0.62 | 0.61 | 0.61 | 0.00 | 0.00 | 0.00 | 0.13 | 0.14 | 0.14 | 0.00 | 0.00 | 0.00 | 0.789 | 0.086 | 17.93 | 1.6 |
| 21.0 | 0.66 | 0.66 | 0.65 | 0.00 | 0.00 | 0.00 | 0.12 | 0.12 | 0.13 | 0.00 | 0.00 | 0.00 | 0.815 | 0.076 | 16.09 | 1.2 |

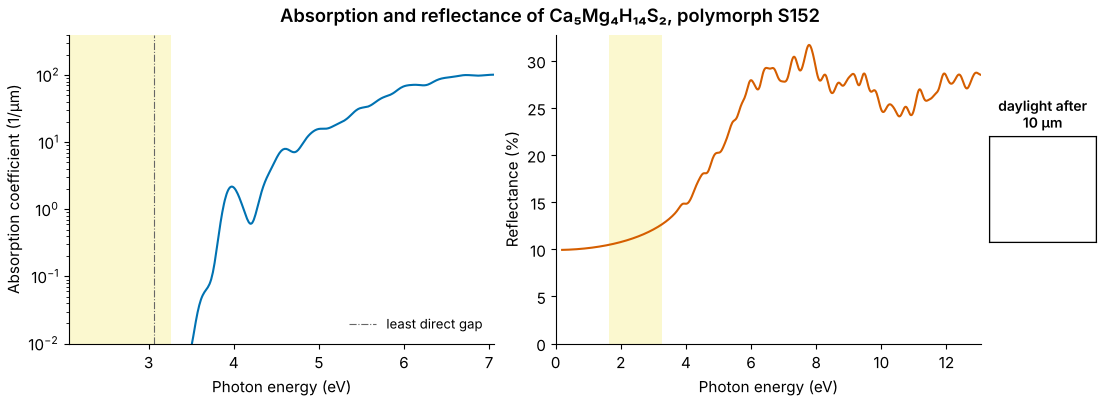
The absorption coefficient of the mean permittivity (left), and the reflectance face on as a mean over polarisations, smoothed by 0.05 eV (middle), moved up by 0.64 eV to HSE06's gap. Yellow marks the visible range. The square is the colour of daylight after 10 µm of the crystal, with no loss to reflection.

Daylight that has passed 10 µm of the crystal has the CIELAB coordinates L* 100, a* 0, b* 0, which is colourless. With no shift it has L* 100, a* -1, b* 4, which is colourless. Daylight and the eye are the CIE's standards, D65 and the observer of 1931. Excitons, which are left out, absorb below the gap, and so could colour it.

These are the most prominent peaks of the mean ε₂ between bands below 13 eV, after smoothing by 0.1 eV. The shares are those of the transitions within 0.25 eV of each, by the shells on which they start and end.

| Energy (eV) | ε₂ | Largest shares |
| --- | --- | --- |
| 6.54 | 6.75 | H s → Ca d 39%, S p → Ca d 20% and Ca d → Ca d 9% |

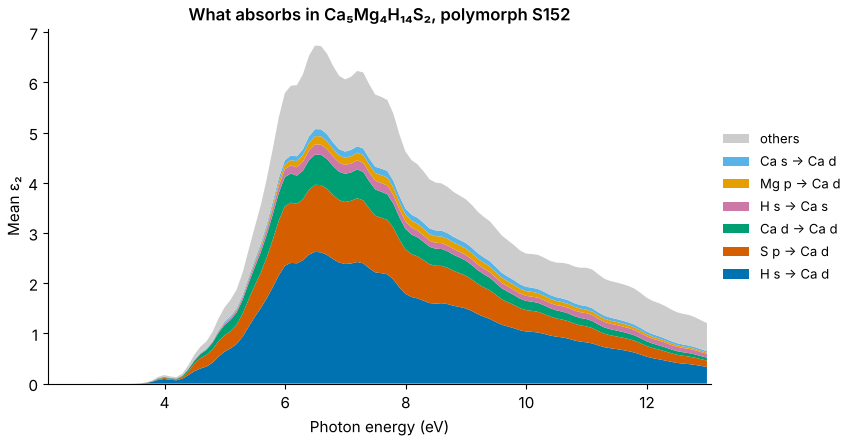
The mean ε₂, moved up by 0.64 eV to HSE06's gap, smoothed by 0.1 eV and split by the shells on which its transitions start and end. The shares are those at the coarser mesh's points, by the states' weights in the atoms' spheres.

#### Energy loss and films

A fast electron loses energy in proportion to −Im(1/ε), which peaks at a plasmon, where ε₁ passes through zero. A peak at which ε₁ stays far from zero comes from transitions between bands, and the main plasmon can lie above the range shown. Local fields, which are left out, move such peaks, and transitions above 30 eV count here only by their static part.

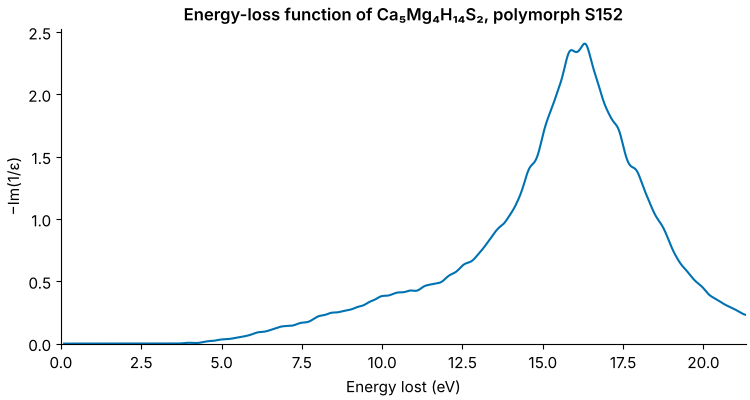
The loss function of the mean permittivity, as fast electrons would see it at small angles, moved up by 0.64 eV to HSE06's gap, smoothed by 0.1 eV.

| Peak (eV) | −Im(1/ε) | ε₁ there | ε₂ there |
| --- | --- | --- | --- |
| 16.30 | 2.41 | 0.12 | 0.37 |

A free-standing film of thickness d passes the share |(1 − r²) e^(iδ) / (1 − r² e^(2iδ))|² of the light, with r = (√ε − 1)/(√ε + 1) and δ = 2π √ε d/λ. The table gives it in %, for the mean permittivity.

| Wavelength (nm) | 50 nm | 200 nm | 1000 nm |
| --- | --- | --- | --- |
| 193 | 0.8 | 0.0 | 0.0 |
| 248 | 34.9 | 2.8 | 0.0 |
| 355 | 61.3 | 60.3 | 94.6 |
| 405 | 61.2 | 98.5 | 76.1 |
| 486 | 64.9 | 69.3 | 71.7 |
| 589 | 70.6 | 69.9 | 77.2 |
| 656 | 74.0 | 84.2 | 100.0 |
| 1064 | 87.1 | 77.7 | 71.0 |
| 1550 | 93.3 | 66.8 | 66.8 |
| 2500 | 97.3 | 75.0 | 67.3 |

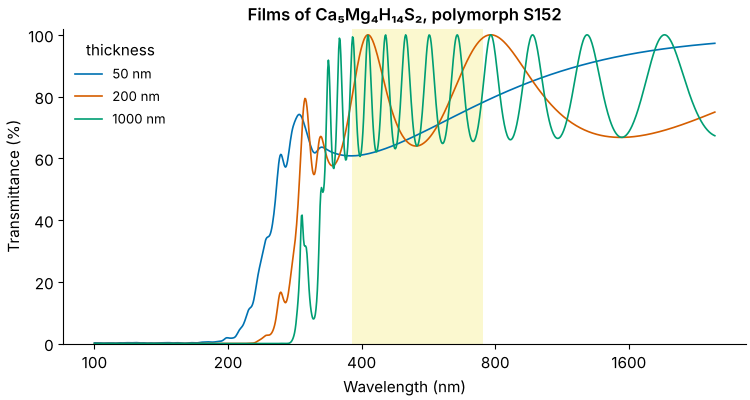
The transmittance of free-standing films of fine grains, with their interference fringes, moved up by 0.64 eV to HSE06's gap. Yellow marks the visible range.

#### Refractive index

Under the gap the principal indices are the roots of the tensor's eigenvalues, and the birefringence is the greatest less the least. The lattice's part, which lowers the index in the infrared, is left out.

| Wavelength (nm) | Least | Middle | Greatest | Mean | Birefringence |
| --- | --- | --- | --- | --- | --- |
| 486 | 1.982 | 2.032 | 2.043 | 2.019 | 0.061 |
| 589 | 1.951 | 1.996 | 2.005 | 1.984 | 0.054 |
| 656 | 1.939 | 1.982 | 1.990 | 1.971 | 0.051 |
| 1064 | 1.910 | 1.950 | 1.956 | 1.939 | 0.046 |
| 1550 | 1.901 | 1.940 | 1.945 | 1.929 | 0.044 |
| 2500 | 1.896 | 1.935 | 1.940 | 1.924 | 0.043 |
| 5000 | 1.894 | 1.932 | 1.937 | 1.921 | 0.043 |

The Abbe number is (n₅₈₉ − 1)/(n₄₈₆ − n₆₅₆) = 0.9839/0.04835 = 20. Infrared phonons and excitons, which are missing, would both lower it.

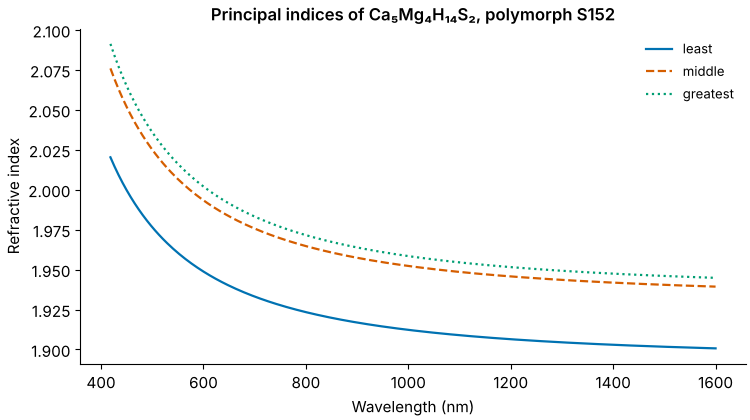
The three principal refractive indices where the crystal doesn't absorb by direct transitions, moved up by 0.64 eV to HSE06's gap. The lattice's part is left out.

Up to 2.30 eV the mean permittivity fits Sellmeier's form n² = 1.7351 + 1.9533 λ²/(λ² − 0.03912), with λ in µm, and misses by 2.9e-05 as a root mean square. From it come the group index, n − λ dn/dλ, and the dispersion of the group velocity, λ³/(2πc²) d²n/dλ². The lattice's part, which turns the dispersion negative in the infrared, is left out.

| Wavelength (nm) | Index | Group index | Dispersion (fs²/mm) |
| --- | --- | --- | --- |
| 589 | 1.984 | 2.125 | 506 |
| 656 | 1.971 | 2.080 | 424 |
| 1064 | 1.939 | 1.976 | 220 |
| 1550 | 1.929 | 1.946 | 143 |
| 2500 | 1.924 | 1.930 | 86 |

#### Excitons

The gap is indirect, so this is the exciton between the two band edges, and not the one that light makes directly. The band structure's run gave the edges' curvatures along x, y and z, as inverse masses in units of the free electron's: 0.798, 1.218, 0.000 for holes and 2.625, 1.060, -0.010 for electrons. Their means are 0.672 and 1.225, so the reduced mass is μ = 1/(0.672 + 1.225) = 0.527. With the electronic permittivity ε = 3.69, the hydrogen model binds an exciton by 13.606 eV × μ/ε² = 527 meV, at a radius of 0.529 Å × ε/μ = 3.7 Å. That radius is under 8 Å, the least at which the model is trusted here, so the number only says that the exciton is tightly bound.

#### As a solar absorber

A film of thickness d with a mirror behind it absorbs the share 1 − exp(−2αd) of each energy in the standard spectrum AM1.5G (ASTM G173, 1000 W/m²), which gives its short-circuit current J. Its dark current is taken as the emission of a perfect absorber with its gap of 3.0349 eV, without spin–orbit coupling, at 300 K: J₀ = 2πq (kT)³ (x² + 2x + 2) exp(−x)/(h³c²) = 3.98e-45 mA/cm², with q the electron's charge and x the gap over kT. So a weak edge lowers the current, and isn't allowed to raise the open-circuit voltage, V = kT ln(J/J₀ + 1)/q. The efficiency is the greatest power on the diode's curve, J × V × the fill factor, over the sunlight's. All the sunlight above the gap would give 1.7 mA/cm² and 4.2%, which is Shockley and Queisser's limit. Defects, reflection and transport are left out.

| Thickness (nm) | J (mA/cm²) | Share of the light above the gap (%) | V (V) | Fill factor | Efficiency (%) |
| --- | --- | --- | --- | --- | --- |
| 50 | 0.01 | 1 | 2.526 | 0.943 | 0.0 |
| 100 | 0.02 | 1 | 2.543 | 0.944 | 0.0 |
| 200 | 0.04 | 2 | 2.558 | 0.944 | 0.1 |
| 500 | 0.07 | 4 | 2.576 | 0.944 | 0.2 |
| 1000 | 0.11 | 7 | 2.587 | 0.944 | 0.3 |
| 2000 | 0.17 | 10 | 2.596 | 0.945 | 0.4 |
| 5000 | 0.27 | 16 | 2.609 | 0.945 | 0.7 |

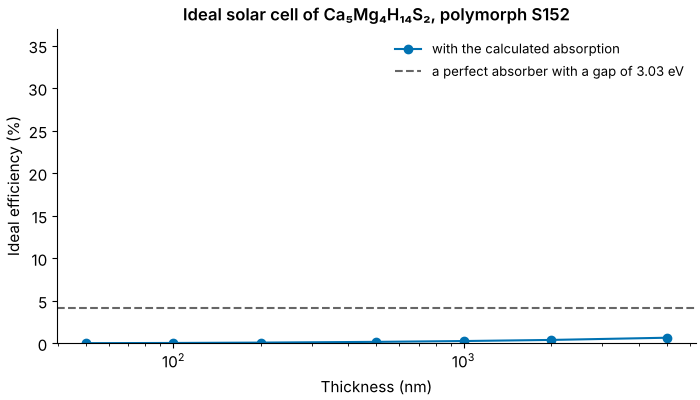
An ideal solar cell's efficiency against the film's thickness, with two passes of the light and a perfect absorber's dark current.

#### Error bars

Each value was found again from the coarser mesh's spectrum, and with the gap raised by its own error bar. Its error bar is the root of the sum of the two changes' squares. That covers the sampling of the Brillouin zone alone. The last column has each value with r²SCAN+rVV10's own gap, and so shows how much it hangs on the functional. Neither covers excitons, local fields or the lattice's motion.

|  | Finer mesh | Coarser mesh | Gap raised by its error bar | ± | With no shift |
| --- | --- | --- | --- | --- | --- |
| Mean electronic permittivity after the shift | 3.688 | 3.688 | 3.684 | 0.004 | 3.935 |
| Least principal permittivity | 3.585 | 3.585 | 3.581 | 0.004 | 3.817 |
| Greatest principal permittivity | 3.750 | 3.749 | 3.745 | 0.005 | 4.008 |
| Mean index at 589 nm | 1.9839 | 1.9838 | 1.9824 | 0.0015 | 2.0710 |
| Birefringence at 589 nm without local fields | 0.0537 | 0.0535 | 0.0535 | 0.0003 | 0.0669 |
| Abbe number | 20.3 | 20.4 | 20.4 | 0.1 | – |
| Energy at which absorption first reaches 1 per µm (eV) | 3.872 | 3.901 | 3.884 | 0.031 | 3.242 |
| Absorption 0.5 eV above the least direct gap (1/µm) | 0.02 | 0.00 | 0.02 | 0.02 | 0.02 |
| Absorption 1 eV above the least direct gap (1/µm) | 1.52 | 1.71 | 1.53 | 0.19 | 1.27 |
| Ideal solar efficiency of a 500 nm film (%) | 0.18 | 0.16 | 0.16 | 0.02 | 1.62 |
| Ideal solar efficiency of a 2 µm film (%) | 0.41 | 0.39 | 0.38 | 0.03 | 2.69 |
| Solar limit of a perfect absorber with the same gap (%) | 4.20 | 4.20 | 4.06 | 0.14 | 14.68 |
| Reflectance at 589 nm (%) | 10.87 | 10.87 | 10.85 | 0.02 | 12.16 |

The error bar of HSE06's gaps is the 0.0124 eV between its two meshes, and covers the mesh alone.

#### Limits

The shift rests on HSE06. Another hybrid can give another gap, which the error bars don't cover.

The exciton's radius is too small for the hydrogen model, so its binding is only a rough size.

Local fields differ between the axes, so they can change the birefringence by far more than its error bar here. A self-consistent response to a field includes them, and this spectrum doesn't.

Gaussians at a few k-points give the absorption just above the edge as separate bumps, and what they spill under the least direct gap is cut from ε₂ but kept in ε₁. So the onset and any thin film's efficiency are rough.

HSE06's gap may not have fully settled, since a run with more cycles gives a slightly different one. The error bars don't cover that.



Further known sources of error: the limited number of empty bands.

## Carrier masses of Ca5Mg4H14S2 (S152)

The bands are VASP's, in r²SCAN, with a Hubbard U where the polymorph has one.

The values are those of state S152, which stands for the polymorph.

### The bands

The cell, in Å, is the one relaxed in r²SCAN+rVV10, with 50 atoms. Tensors below are in its Cartesian frame, directions in square brackets are the nearest short multiples of its vectors, within 8°, and k-points are fractions of its reciprocal vectors.

```
    3.7211     0.0002     0.0005
    0.0010     7.4032     0.0008
    0.2247     1.9767    24.8949
```

The density was found in r²SCAN without spin–orbit coupling, in VASP, with plane waves to 500 eV on a 7×4×2 mesh. rVV10, which serves the forces, is left out.

VASP printed these iterations, with the energy, its change and the residuals:

```
       N       E                     dE             d eps       ncg     rms          rms(c)
DAV:   1    -0.317836872498E+03   -0.31784E+03   -0.57205E+00 10488   0.892E+00    0.236E+00
DAV:   2    -0.317855855367E+03   -0.18983E-01   -0.77125E-01 12128   0.359E+00    0.180E+00
DAV:   3    -0.317834508209E+03    0.21347E-01   -0.44813E-02 13024   0.946E-01    0.156E+00
DAV:   4    -0.317817483726E+03    0.17024E-01   -0.17545E-02 12736   0.577E-01    0.451E-01
DAV:   5    -0.317816259969E+03    0.12238E-02   -0.27422E-02 12584   0.449E-01    0.175E-01
DAV:   6    -0.317817012204E+03   -0.75224E-03   -0.64121E-03 11000   0.221E-01    0.223E-01
DAV:   7    -0.317817078452E+03   -0.66247E-04   -0.29353E-04  9920   0.590E-02    0.267E-01
DAV:   8    -0.317817030426E+03    0.48026E-04   -0.15048E-05  7192   0.244E-02    0.263E-01
DAV:   9    -0.317817356279E+03   -0.32585E-03   -0.53827E-03 11056   0.159E-01    0.299E-01
DAV:  10    -0.317818451706E+03   -0.10954E-02   -0.15175E-03 10608   0.110E-01    0.472E-01
DAV:  11    -0.317816963659E+03    0.14880E-02   -0.18219E-03  9536   0.113E-01    0.242E-01
DAV:  12    -0.317816723480E+03    0.24018E-03   -0.69380E-04 11104   0.717E-02    0.140E-01
DAV:  13    -0.317816640247E+03    0.83232E-04   -0.88619E-05  9280   0.399E-02    0.819E-02
DAV:  14    -0.317816597090E+03    0.43158E-04   -0.61161E-05  7024   0.313E-02    0.349E-02
DAV:  15    -0.317816583928E+03    0.13161E-04   -0.85141E-05  8296   0.392E-02    0.323E-02
DAV:  16    -0.317816582956E+03    0.97219E-06   -0.22428E-05  5688   0.378E-02
   1 F= -.31781658E+03 E0= -.31781658E+03  d E =-.251511E-41
```

Transport needs the bands' slopes within a few kT of each edge, which a uniform mesh smooths over where a valley is narrow. So the levels were found on a 12×6×2 mesh, and its spacing was then halved, up to three times, wherever a band bends sharply near an edge. That gave 190 distinct k-points, 76 of them on the uniform mesh. 10 valence and 6 conduction bands come within 1.2 eV of the edges, and BoltzTraP2 fitted each by a Fourier series that reaches 92 Å in real space. The density, the levels and the fit took 6087 s on 16 CPUs (AMD EPYC).

These are the levels in eV that VASP returned at the 160 k-points that come nearest to either edge, with the nearest first. V1 is the highest valence level and C1 the lowest conduction level.

| k | V3 | V2 | V1 | C1 | C2 | C3 |
| --- | --- | --- | --- | --- | --- | --- |
| (0.5, 0, 0.5) | 1.1120 | 1.1580 | 1.3156 | 4.5539 | 4.6165 | 5.1839 |
| (0.5, 0, 0.25) | 1.1120 | 1.1580 | 1.3158 | 4.5540 | 4.6166 | 5.1839 |
| (0.5, 0, 0) | 1.1120 | 1.1580 | 1.3159 | 4.5541 | 4.6167 | 5.1839 |
| (0, 0, 0.5) | 1.4249 | 1.6374 | 2.1146 | 4.5812 | 4.7261 | 5.4203 |
| (0, 0, 0.25) | 1.4249 | 1.6388 | 2.1146 | 4.5812 | 4.7261 | 5.4203 |
| (0, 0, 0) | 1.4249 | 1.6402 | 2.1145 | 4.5812 | 4.7261 | 5.4204 |
| (0.042, 0, 0) | 1.4232 | 1.6256 | 2.0997 | 4.6008 | 4.7752 | 5.4232 |
| (0.042, 0, 0.25) | 1.4232 | 1.6243 | 2.0997 | 4.6008 | 4.7752 | 5.4232 |
| (0.042, 0, 0.5) | 1.4231 | 1.6230 | 2.0997 | 4.6008 | 4.7752 | 5.4232 |
| (0.042, 0, −0.25) | 1.4232 | 1.6243 | 2.0997 | 4.6008 | 4.7752 | 5.4232 |
| (0.5, 0.083, 0.5) | 1.1187 | 1.1453 | 1.2771 | 4.5742 | 4.6536 | 5.2039 |
| (0.5, 0.083, 0.25) | 1.1187 | 1.1453 | 1.2773 | 4.5743 | 4.6538 | 5.2045 |
| (0.5, 0.083, −0.25) | 1.1187 | 1.1453 | 1.2773 | 4.5743 | 4.6536 | 5.2032 |
| (0.5, 0.083, 0) | 1.1186 | 1.1453 | 1.2774 | 4.5744 | 4.6538 | 5.2038 |
| (0, 0.083, 0.25) | 1.4746 | 1.6234 | 2.0915 | 4.6303 | 4.7753 | 5.4331 |
| (0, 0.083, 0.5) | 1.4759 | 1.6213 | 2.0915 | 4.6304 | 4.7753 | 5.4341 |
| (0, 0.083, 0) | 1.4759 | 1.6239 | 2.0914 | 4.6304 | 4.7753 | 5.4348 |
| (0, 0.083, −0.25) | 1.4772 | 1.6219 | 2.0914 | 4.6305 | 4.7753 | 5.4358 |
| (0.042, 0.083, 0) | 1.4696 | 1.6102 | 2.0770 | 4.6484 | 4.8244 | 5.4383 |
| (0.042, 0.083, 0.25) | 1.4685 | 1.6098 | 2.0770 | 4.6483 | 4.8244 | 5.4366 |
| (0.042, 0.083, 0.5) | 1.4695 | 1.6079 | 2.0770 | 4.6484 | 4.8244 | 5.4374 |
| (0.042, 0.083, −0.25) | 1.4706 | 1.6084 | 2.0770 | 4.6485 | 4.8244 | 5.4391 |
| (0.042, −0.083, 0) | 1.4696 | 1.6103 | 2.0770 | 4.6484 | 4.8245 | 5.4388 |
| (0.042, −0.083, 0.5) | 1.4696 | 1.6079 | 2.0770 | 4.6483 | 4.8245 | 5.4382 |
| (0.042, −0.083, −0.25) | 1.4686 | 1.6097 | 2.0770 | 4.6483 | 4.8245 | 5.4372 |
| (0.042, −0.083, 0.25) | 1.4706 | 1.6084 | 2.0769 | 4.6485 | 4.8245 | 5.4398 |
| (0.458, 0, 0.5) | 1.1368 | 1.1521 | 1.2978 | 4.6029 | 4.6530 | 5.2179 |
| (0.458, 0, 0) | 1.1368 | 1.1522 | 1.2982 | 4.6030 | 4.6533 | 5.2161 |
| (0.458, 0, 0.25) | 1.1368 | 1.1523 | 1.2979 | 4.6030 | 4.6532 | 5.2171 |
| (0.458, 0, −0.25) | 1.1368 | 1.1519 | 1.2980 | 4.6030 | 4.6532 | 5.2171 |
| (0.083, 0, 0.5) | 1.4177 | 1.5776 | 2.0555 | 4.6585 | 4.9111 | 5.4344 |
| (0.083, 0, 0.25) | 1.4178 | 1.5786 | 2.0555 | 4.6585 | 4.9111 | 5.4344 |
| (0.083, 0, −0.25) | 1.4178 | 1.5785 | 2.0555 | 4.6585 | 4.9111 | 5.4344 |
| (0.083, 0, 0) | 1.4178 | 1.5796 | 2.0554 | 4.6585 | 4.9111 | 5.4344 |
| (0.458, 0.083, 0.25) | 1.1417 | 1.1449 | 1.2606 | 4.6217 | 4.6897 | 5.2362 |
| (0.458, 0.083, 0.5) | 1.1424 | 1.1442 | 1.2606 | 4.6217 | 4.6894 | 5.2366 |
| (0.458, −0.083, 0.5) | 1.1425 | 1.1442 | 1.2607 | 4.6217 | 4.6893 | 5.2364 |
| (0.458, 0.083, −0.25) | 1.1428 | 1.1439 | 1.2608 | 4.6218 | 4.6894 | 5.2352 |
| (0.458, −0.083, 0.25) | 1.1416 | 1.1451 | 1.2606 | 4.6218 | 4.6893 | 5.2350 |
| (0.458, −0.083, −0.25) | 1.1425 | 1.1442 | 1.2609 | 4.6218 | 4.6896 | 5.2358 |
| (0.458, 0.083, 0) | 1.1419 | 1.1448 | 1.2609 | 4.6219 | 4.6896 | 5.2348 |
| (0.458, −0.083, 0) | 1.1416 | 1.1451 | 1.2609 | 4.6219 | 4.6896 | 5.2343 |
| (0.5, 0.167, 0.5) | 1.1203 | 1.1431 | 1.1678 | 4.6337 | 4.7578 | 5.2545 |
| (0.5, 0.167, 0.25) | 1.1203 | 1.1431 | 1.1678 | 4.6339 | 4.7580 | 5.2554 |
| (0.5, 0.167, −0.25) | 1.1203 | 1.1431 | 1.1678 | 4.6339 | 4.7577 | 5.2535 |
| (0.5, 0.167, 0) | 1.1204 | 1.1431 | 1.1678 | 4.6340 | 4.7579 | 5.2544 |
| (0.083, 0.083, 0) | 1.4528 | 1.5665 | 2.0339 | 4.7017 | 4.9603 | 5.4510 |
| (0.083, 0.083, 0.25) | 1.4522 | 1.5662 | 2.0339 | 4.7016 | 4.9603 | 5.4498 |
| (0.083, 0.083, 0.5) | 1.4526 | 1.5648 | 2.0339 | 4.7018 | 4.9603 | 5.4503 |
| (0.083, 0.083, −0.25) | 1.4532 | 1.5651 | 2.0339 | 4.7019 | 4.9603 | 5.4516 |
| (0.083, −0.083, 0) | 1.4528 | 1.5666 | 2.0339 | 4.7017 | 4.9603 | 5.4522 |
| (0.083, −0.083, 0.25) | 1.4533 | 1.5652 | 2.0339 | 4.7017 | 4.9603 | 5.4530 |
| (0.083, −0.083, 0.5) | 1.4527 | 1.5647 | 2.0339 | 4.7016 | 4.9603 | 5.4519 |
| (0.083, −0.083, −0.25) | 1.4523 | 1.5661 | 2.0339 | 4.7015 | 4.9603 | 5.4511 |
| (0, 0.167, 0) | 1.5418 | 1.5857 | 2.0223 | 4.7721 | 4.9112 | 5.4751 |
| (0, 0.167, 0.25) | 1.5406 | 1.5863 | 2.0223 | 4.7721 | 4.9112 | 5.4634 |
| (0, 0.167, 0.5) | 1.5407 | 1.5846 | 2.0222 | 4.7722 | 4.9112 | 5.4683 |
| (0, 0.167, −0.25) | 1.5420 | 1.5839 | 2.0222 | 4.7722 | 4.9112 | 5.4812 |
| (0.042, 0.167, 0) | 1.5313 | 1.5749 | 2.0092 | 4.7855 | 4.9603 | 5.4812 |
| (0.042, 0.167, 0.25) | 1.5303 | 1.5754 | 2.0092 | 4.7855 | 4.9603 | 5.4694 |
| (0.042, 0.167, 0.5) | 1.5303 | 1.5739 | 2.0091 | 4.7857 | 4.9603 | 5.4736 |
| (0.042, 0.167, −0.25) | 1.5313 | 1.5733 | 2.0091 | 4.7856 | 4.9603 | 5.4864 |
| (0.042, −0.167, 0) | 1.5313 | 1.5749 | 2.0091 | 4.7855 | 4.9603 | 5.4813 |
| (0.042, −0.167, 0.25) | 1.5314 | 1.5734 | 2.0091 | 4.7855 | 4.9603 | 5.4880 |
| (0.042, −0.167, 0.5) | 1.5303 | 1.5739 | 2.0091 | 4.7855 | 4.9603 | 5.4757 |
| (0.042, −0.167, −0.25) | 1.5303 | 1.5754 | 2.0091 | 4.7854 | 4.9603 | 5.4701 |
| (0.458, 0.167, 0.5) | 1.1355 | 1.1486 | 1.1689 | 4.6771 | 4.7915 | 5.2849 |
| (0.458, 0.167, 0.25) | 1.1327 | 1.1520 | 1.1670 | 4.6772 | 4.7917 | 5.2845 |
| (0.458, 0.167, −0.25) | 1.1381 | 1.1468 | 1.1694 | 4.6772 | 4.7913 | 5.2833 |
| (0.458, −0.167, 0.5) | 1.1377 | 1.1469 | 1.1694 | 4.6772 | 4.7913 | 5.2842 |
| (0.458, −0.167, 0.25) | 1.1336 | 1.1510 | 1.1675 | 4.6773 | 4.7911 | 5.2827 |
| (0.458, −0.167, −0.25) | 1.1372 | 1.1481 | 1.1691 | 4.6773 | 4.7915 | 5.2836 |
| (0.458, 0.167, 0) | 1.1347 | 1.1507 | 1.1677 | 4.6774 | 4.7915 | 5.2831 |
| (0.458, −0.167, 0) | 1.1335 | 1.1519 | 1.1671 | 4.6775 | 4.7913 | 5.2822 |
| (0.125, 0, 0) | 1.4081 | 1.4995 | 1.9831 | 4.7497 | 5.1064 | 5.4582 |
| (0.125, 0, 0.25) | 1.4081 | 1.4988 | 1.9831 | 4.7497 | 5.1065 | 5.4582 |
| (0.125, 0, 0.5) | 1.4081 | 1.4979 | 1.9831 | 4.7497 | 5.1065 | 5.4583 |
| (0.125, 0, −0.25) | 1.4081 | 1.4986 | 1.9831 | 4.7497 | 5.1065 | 5.4583 |
| (0.083, 0.167, 0) | 1.5002 | 1.5398 | 1.9701 | 4.8264 | 5.0961 | 5.4995 |
| (0.083, 0.167, 0.5) | 1.4994 | 1.5393 | 1.9701 | 4.8266 | 5.0961 | 5.4917 |
| (0.083, −0.167, 0) | 1.5003 | 1.5399 | 1.9701 | 4.8262 | 5.0959 | 5.5000 |
| (0.083, −0.167, 0.5) | 1.4994 | 1.5392 | 1.9700 | 4.8262 | 5.0959 | 5.4960 |
| (0.125, 0.083, 0) | 1.4290 | 1.4899 | 1.9636 | 4.7873 | 5.1549 | 5.4760 |
| (0.125, 0.083, 0.25) | 1.4288 | 1.4897 | 1.9636 | 4.7872 | 5.1549 | 5.4755 |
| (0.125, 0.083, 0.5) | 1.4289 | 1.4886 | 1.9636 | 4.7873 | 5.1549 | 5.4756 |
| (0.125, 0.083, −0.25) | 1.4291 | 1.4888 | 1.9636 | 4.7875 | 5.1549 | 5.4761 |
| (0.125, −0.083, 0) | 1.4290 | 1.4900 | 1.9635 | 4.7872 | 5.1548 | 5.4782 |
| (0.125, −0.083, 0.5) | 1.4289 | 1.4885 | 1.9635 | 4.7870 | 5.1548 | 5.4781 |
| (0.5, 0.25, 0.5) | 1.0405 | 1.1469 | 1.1671 | 4.7281 | 4.9055 | 5.3218 |
| (0.5, 0.25, 0.25) | 1.0406 | 1.1468 | 1.1671 | 4.7282 | 4.9056 | 5.3225 |
| (0.5, 0.25, −0.25) | 1.0405 | 1.1468 | 1.1671 | 4.7282 | 4.9053 | 5.3209 |
| (0.5, 0.25, 0) | 1.0405 | 1.1467 | 1.1671 | 4.7283 | 4.9054 | 5.3217 |
| (0.417, 0, 0) | 1.1371 | 1.1817 | 1.2494 | 4.7431 | 4.7573 | 5.3078 |
| (0.417, 0, 0.25) | 1.1372 | 1.1817 | 1.2491 | 4.7433 | 4.7568 | 5.3108 |
| (0.417, 0, −0.25) | 1.1358 | 1.1818 | 1.2496 | 4.7434 | 4.7567 | 5.3106 |
| (0.417, 0, 0.5) | 1.1359 | 1.1817 | 1.2493 | 4.7437 | 4.7562 | 5.3133 |
| (0, 0.25, 0) | 1.5043 | 1.6017 | 1.9105 | 4.9898 | 5.1063 | 5.5198 |
| (0, 0.25, 0.25) | 1.5057 | 1.6011 | 1.9105 | 4.9909 | 5.1063 | 5.4884 |
| (0.417, 0.083, 0.25) | 1.1507 | 1.1870 | 1.2169 | 4.7585 | 4.7904 | 5.3261 |
| (0.417, 0.083, 0.5) | 1.1538 | 1.1849 | 1.2180 | 4.7585 | 4.7900 | 5.3291 |
| (0, 0.25, 0.5) | 1.5030 | 1.6017 | 1.9103 | 4.9908 | 5.1063 | 5.4958 |
| (0, 0.25, −0.25) | 1.5017 | 1.6023 | 1.9103 | 4.9897 | 5.1064 | 5.5334 |
| (0.417, 0.083, 0) | 1.1514 | 1.1869 | 1.2172 | 4.7586 | 4.7904 | 5.3234 |
| (0.417, 0.083, −0.25) | 1.1544 | 1.1847 | 1.2183 | 4.7586 | 4.7900 | 5.3260 |
| (0.417, −0.083, 0.5) | 1.1545 | 1.1845 | 1.2182 | 4.7586 | 4.7898 | 5.3285 |
| (0.417, −0.083, −0.25) | 1.1541 | 1.1849 | 1.2183 | 4.7586 | 4.7902 | 5.3251 |
| (0.417, −0.083, 0) | 1.1510 | 1.1871 | 1.2171 | 4.7587 | 4.7902 | 5.3224 |
| (0.417, −0.083, 0.25) | 1.1513 | 1.1868 | 1.2170 | 4.7587 | 4.7899 | 5.3257 |
| (0.458, 0.25, 0.5) | 1.0312 | 1.1564 | 1.1837 | 4.7659 | 4.9355 | 5.3503 |
| (0.458, 0.25, 0) | 1.0317 | 1.1564 | 1.1836 | 4.7661 | 4.9354 | 5.3488 |
| (0.458, −0.25, 0.5) | 1.0326 | 1.1567 | 1.1836 | 4.7661 | 4.9352 | 5.3485 |
| (0.458, −0.25, 0.25) | 1.0298 | 1.1567 | 1.1834 | 4.7662 | 4.9349 | 5.3477 |
| (0.458, −0.25, −0.25) | 1.0325 | 1.1567 | 1.1835 | 4.7662 | 4.9353 | 5.3481 |
| (0.458, −0.25, 0) | 1.0297 | 1.1567 | 1.1833 | 4.7663 | 4.9351 | 5.3474 |
| (0.042, 0.25, 0) | 1.4962 | 1.5906 | 1.9000 | 4.9962 | 5.1545 | 5.5314 |
| (0.042, 0.25, 0.25) | 1.4974 | 1.5901 | 1.9000 | 4.9973 | 5.1545 | 5.4986 |
| (0.042, −0.25, 0) | 1.4964 | 1.5906 | 1.9000 | 4.9963 | 5.1544 | 5.5295 |
| (0.042, 0.25, −0.25) | 1.4939 | 1.5911 | 1.8999 | 4.9963 | 5.1546 | 5.5428 |
| (0.042, 0.25, 0.5) | 1.4951 | 1.5906 | 1.8998 | 4.9974 | 5.1545 | 5.5046 |
| (0.042, −0.25, 0.5) | 1.4949 | 1.5906 | 1.8998 | 4.9970 | 5.1544 | 5.5079 |
| (0.167, 0, 0) | 1.3885 | 1.3934 | 1.8851 | 4.8659 | 5.3289 | 5.4955 |
| (0.167, 0, 0.5) | 1.3868 | 1.3934 | 1.8851 | 4.8659 | 5.3289 | 5.4958 |
| (0.417, 0.167, 0.5) | 1.1128 | 1.1746 | 1.2037 | 4.8024 | 4.8852 | 5.3712 |
| (0.417, −0.167, 0.5) | 1.1150 | 1.1741 | 1.2040 | 4.8026 | 4.8847 | 5.3694 |
| (0.417, 0.167, 0) | 1.1095 | 1.1761 | 1.2027 | 4.8027 | 4.8852 | 5.3651 |
| (0.417, −0.167, 0) | 1.1065 | 1.1770 | 1.2023 | 4.8029 | 4.8848 | 5.3634 |
| (0.5, 0.333, 0.5) | 0.9593 | 1.1698 | 1.1896 | 4.8483 | 5.0498 | 5.3964 |
| (0.5, 0.333, 0) | 0.9593 | 1.1698 | 1.1896 | 4.8485 | 5.0496 | 5.3962 |
| (0.167, 0.167, 0) | 1.3546 | 1.4315 | 1.8198 | 4.9878 | 5.4962 | 5.5671 |
| (0.167, 0.167, 0.5) | 1.3536 | 1.4316 | 1.8197 | 4.9880 | 5.4963 | 5.5618 |
| (0.167, −0.167, 0) | 1.3547 | 1.4315 | 1.8196 | 4.9874 | 5.4948 | 5.5704 |
| (0.167, −0.167, 0.5) | 1.3534 | 1.4317 | 1.8195 | 4.9872 | 5.4949 | 5.5725 |
| (0, 0.333, 0) | 1.4338 | 1.6011 | 1.7694 | 5.2540 | 5.3285 | 5.5471 |
| (0, 0.333, 0.5) | 1.4337 | 1.6009 | 1.7691 | 5.2600 | 5.3283 | 5.5101 |
| (0.375, 0, 0) | 1.1820 | 1.2140 | 1.2363 | 4.9008 | 4.9639 | 5.4457 |
| (0.375, 0, 0.25) | 1.1821 | 1.2140 | 1.2363 | 4.9009 | 4.9636 | 5.4490 |
| (0.375, 0, −0.25) | 1.1844 | 1.2140 | 1.2363 | 4.9009 | 4.9635 | 5.4488 |
| (0.375, 0, 0.5) | 1.1844 | 1.2140 | 1.2363 | 4.9010 | 4.9632 | 5.4520 |
| (0.083, 0.333, 0) | 1.4088 | 1.5604 | 1.7416 | 5.2518 | 5.4940 | 5.5997 |
| (0.083, −0.333, 0) | 1.4091 | 1.5603 | 1.7415 | 5.2525 | 5.4927 | 5.5940 |
| (0.083, 0.333, 0.5) | 1.4088 | 1.5603 | 1.7414 | 5.2563 | 5.4934 | 5.5599 |
| (0.083, −0.333, 0.5) | 1.4085 | 1.5604 | 1.7412 | 5.2552 | 5.4923 | 5.5659 |
| (0.375, −0.083, 0) | 1.1464 | 1.2229 | 1.2419 | 4.9310 | 4.9721 | 5.4562 |
| (0.375, −0.083, 0.25) | 1.1480 | 1.2227 | 1.2419 | 4.9310 | 4.9716 | 5.4607 |
| (0.375, 0.083, 0) | 1.1475 | 1.2228 | 1.2418 | 4.9312 | 4.9720 | 5.4576 |
| (0.375, −0.083, 0.5) | 1.1536 | 1.2221 | 1.2422 | 4.9312 | 4.9713 | 5.4635 |
| (0.375, −0.083, −0.25) | 1.1523 | 1.2224 | 1.2421 | 4.9312 | 4.9717 | 5.4586 |
| (0.375, 0.083, 0.5) | 1.1529 | 1.2221 | 1.2421 | 4.9315 | 4.9712 | 5.4646 |
| (0.417, 0.333, 0.5) | 0.9494 | 1.2036 | 1.2254 | 4.9724 | 5.1422 | 5.4865 |
| (0.417, 0.333, 0) | 0.9494 | 1.2036 | 1.2254 | 4.9726 | 5.1420 | 5.4922 |
| (0.417, −0.333, 0.5) | 0.9496 | 1.2039 | 1.2253 | 4.9729 | 5.1413 | 5.4825 |
| (0.417, −0.333, 0) | 0.9484 | 1.2039 | 1.2251 | 4.9731 | 5.1411 | 5.4900 |
| (0.167, 0.333, 0) | 1.2917 | 1.4554 | 1.6496 | 5.2737 | 5.6131 | 5.6791 |
| (0.167, 0.333, 0.5) | 1.2916 | 1.4555 | 1.6495 | 5.2752 | 5.6103 | 5.6790 |
| (0.167, −0.333, 0) | 1.2919 | 1.4553 | 1.6494 | 5.2736 | 5.6080 | 5.6786 |
| (0.167, −0.333, 0.5) | 1.2913 | 1.4556 | 1.6494 | 5.2740 | 5.6180 | 5.6778 |
| (0.25, 0, 0) | 1.1489 | 1.3454 | 1.6308 | 5.0914 | 5.5956 | 5.6499 |
| (0.25, 0, 0.5) | 1.1424 | 1.3454 | 1.6308 | 5.0914 | 5.5958 | 5.6500 |
| (0.333, 0, 0) | 1.1199 | 1.2704 | 1.3488 | 5.0448 | 5.2359 | 5.6080 |
| (0.333, 0, 0.5) | 1.1312 | 1.2704 | 1.3488 | 5.0449 | 5.2353 | 5.6097 |

BoltzTraP2 returned 2.1146 eV for the valence band's top and 4.5543 eV for the conduction band's bottom. Their difference is a gap of 2.440 eV, against 2.391 eV in the run that relaxed the cell, which had rVV10 and other settings. A semilocal gap is too narrow, and a hybrid functional widens it by mixing in exact exchange. In separate runs in our DFT code, the dielectric-dependent hybrid of r²SCAN made this state's gap 1.417 eV wider than r²SCAN did, so for transport the two sides were moved that much further apart. That matters only for carriers that heat excites across it, and leaves the masses as they are.

A series can swing between its points, so 32 further k-points beside the edges were calculated and kept out of the fit:

| k | V1 calculated | V1 fitted | C1 calculated | C1 fitted |
| --- | --- | --- | --- | --- |
| (0.006, −0.005, 0.021) | 2.1142 | 2.1141 | 4.5817 | 4.5818 |
| (0.004, 0.026, −0.056) | 2.1121 | 2.1121 | 4.5863 | 4.5863 |
| (−0.016, 0.016, 0.141) | 2.1115 | 2.1115 | 4.5859 | 4.5859 |
| (−0.029, 0.068, −0.113) | 2.0918 | 2.0918 | 4.6235 | 4.6235 |
| (0.006, −0.005, −0.479) | 2.1142 | 2.1142 | 4.5817 | 4.5818 |
| (0.004, 0.026, 0.444) | 2.1122 | 2.1122 | 4.5863 | 4.5863 |
| (−0.016, 0.016, −0.359) | 2.1115 | 2.1115 | 4.5859 | 4.5859 |
| (−0.029, 0.068, 0.387) | 2.0918 | 2.0919 | 4.6234 | 4.6234 |
| (0.006, 0.162, 0.021) | 2.0273 | 2.0273 | 4.7619 | 4.7619 |
| (0.004, 0.193, −0.056) | 1.9913 | 1.9912 | 4.8334 | 4.8333 |
| (−0.016, 0.183, 0.141) | 2.0018 | 2.0018 | 4.8109 | 4.8108 |
| (−0.029, 0.235, −0.113) | 1.9280 | 1.9280 | 4.9493 | 4.9496 |
| (0.089, −0.005, 0.021) | 2.0468 | 2.0467 | 4.6697 | 4.6697 |
| (0.088, 0.026, −0.056) | 2.0471 | 2.0471 | 4.6708 | 4.6707 |
| (0.067, 0.016, 0.141) | 2.0749 | 2.0750 | 4.6339 | 4.6338 |
| (0.054, 0.068, −0.113) | 2.0747 | 2.0747 | 4.6453 | 4.6452 |
| (0.089, −0.005, −0.479) | 2.0468 | 2.0468 | 4.6696 | 4.6697 |
| (0.088, 0.026, 0.444) | 2.0471 | 2.0471 | 4.6707 | 4.6707 |
| (0.067, 0.016, −0.359) | 2.0749 | 2.0750 | 4.6339 | 4.6339 |
| (0.054, 0.068, 0.387) | 2.0747 | 2.0747 | 4.6452 | 4.6451 |
| (−0.494, −0.005, 0.021) | 1.3154 | 1.3155 | 4.5552 | 4.5551 |
| (−0.496, 0.026, −0.056) | 1.3119 | 1.3134 | 4.5566 | 4.5566 |
| (0.484, 0.016, 0.141) | 1.3117 | 1.3128 | 4.5620 | 4.5615 |
| (0.471, 0.068, −0.113) | 1.2815 | 1.2847 | 4.5917 | 4.5913 |
| (−0.494, −0.005, −0.479) | 1.3151 | 1.3152 | 4.5550 | 4.5549 |
| (−0.496, 0.026, 0.444) | 1.3116 | 1.3131 | 4.5565 | 4.5564 |
| (0.484, 0.016, −0.359) | 1.3116 | 1.3125 | 4.5619 | 4.5614 |
| (0.471, 0.068, 0.387) | 1.2813 | 1.2844 | 4.5915 | 4.5911 |
| (−0.494, 0.162, 0.021) | 1.1756 | 1.1719 | 4.6304 | 4.6303 |
| (−0.496, 0.193, −0.056) | 1.1506 | 1.1542 | 4.6606 | 4.6613 |
| (0.484, 0.183, 0.141) | 1.1518 | 1.1568 | 4.6559 | 4.6563 |
| (0.471, 0.235, −0.113) | 1.1721 | 1.1683 | 4.7283 | 4.7290 |

Over all the bands, weighted by how near each level is to its edge, the root mean square miss is 0.2 meV. The series doesn't overshoot the calculated edges.

### Valleys and band edges

A valley is a minimum of a band's distance from the gap. Minima with a barrier of under 15 meV between them count as one valley, which is placed at a point of symmetry if it holds one, and its depth is that of its lowest point. These lie within 0.3 eV of their edge. Copies are those that symmetry makes, less any that are joined in that way, and more copies or bands hold more carriers at the same energy.

| Carriers | k | Depth (eV) | Copies | Bands |
| --- | --- | --- | --- | --- |
| holes | (0, 0, 0.5) | 0.000 | 1 | 1 |
| electrons | (0.5, 0, 0.5) | 0.000 | 1 | 1 |
| electrons | (0, 0, 0) | 0.027 | 1 | 1 |
| electrons | (0.5, 0, 0.5) | 0.063 | 1 | 1 |
| electrons | (0, 0, 0) | 0.172 | 1 | 1 |

The highest valence band is 0.95 eV wide among the calculated points, and the lowest conduction band 1.08 eV.

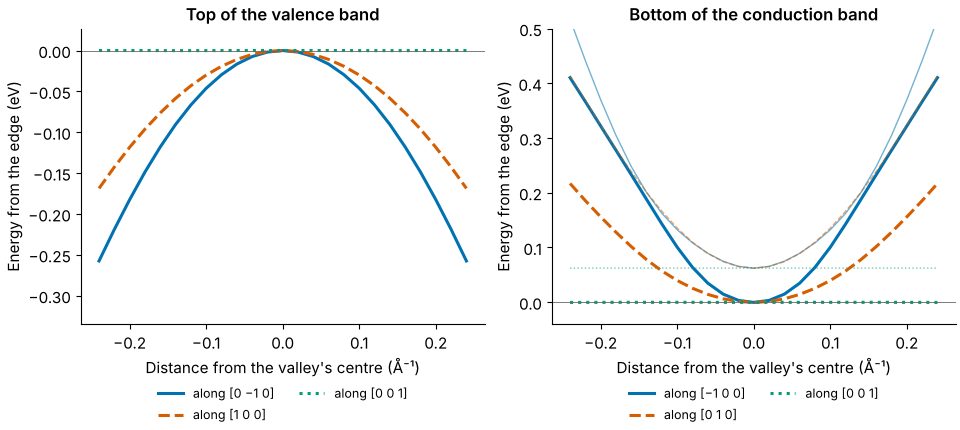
The interpolated bands of Ca5Mg4H14S2 (S152) near each edge, in r²SCAN, along the three principal axes of that side's conductivity. Thick lines are the band at the edge, and thin ones any of the next three that come into view. The two panels have their own scales.

The band at the holes' edge, in eV from that edge, through k = (0, 0, 0.5):

| Distance (Å⁻¹) | Along [0 −1 0] | Along [1 0 0] | Along [0 0 1] |
| --- | --- | --- | --- |
| −0.24 | −0.2575 | −0.1687 | 0.0000 |
| −0.22 | −0.2189 | −0.1426 | 0.0000 |
| −0.20 | −0.1825 | −0.1184 | 0.0000 |
| −0.18 | −0.1487 | −0.0962 | 0.0000 |
| −0.16 | −0.1180 | −0.0763 | −0.0001 |
| −0.14 | −0.0905 | −0.0585 | −0.0001 |
| −0.12 | −0.0666 | −0.0431 | −0.0001 |
| −0.10 | −0.0462 | −0.0300 | −0.0001 |
| −0.08 | −0.0296 | −0.0193 | 0.0000 |
| −0.06 | −0.0166 | −0.0109 | 0.0000 |
| −0.04 | −0.0074 | −0.0048 | 0.0000 |
| −0.02 | −0.0019 | −0.0012 | 0.0000 |
| 0.00 | 0.0000 | 0.0000 | 0.0000 |
| 0.02 | −0.0019 | −0.0012 | 0.0000 |
| 0.04 | −0.0074 | −0.0048 | 0.0000 |
| 0.06 | −0.0166 | −0.0109 | 0.0000 |
| 0.08 | −0.0296 | −0.0193 | 0.0000 |
| 0.10 | −0.0462 | −0.0300 | −0.0001 |
| 0.12 | −0.0666 | −0.0431 | −0.0001 |
| 0.14 | −0.0905 | −0.0585 | −0.0001 |
| 0.16 | −0.1180 | −0.0763 | −0.0001 |
| 0.18 | −0.1487 | −0.0962 | 0.0000 |
| 0.20 | −0.1825 | −0.1184 | 0.0000 |
| 0.22 | −0.2189 | −0.1426 | 0.0000 |
| 0.24 | −0.2575 | −0.1687 | 0.0000 |

Its rise is its mean move away from the gap at ±0.04 Å⁻¹, and a parabola has m/mₑ = 3.81 eV Å² × k² over that rise. These masses are the fitted series' at this one point, and the next section's average over all the warm carriers.

| Along | Rise (meV) | Mass (mₑ) |
| --- | --- | --- |
| [0 −1 0] | 7.40 | 0.82 |
| [1 0 0] | 4.80 | 1.3 |
| [0 0 1] | 0.00 | flat |

The band at the electrons' edge, in eV from that edge, through k = (0.5, 0, 0.5):

| Distance (Å⁻¹) | Along [−1 0 0] | Along [0 1 0] | Along [0 0 1] |
| --- | --- | --- | --- |
| −0.24 | 0.4104 | 0.2170 | −0.0004 |
| −0.22 | 0.3666 | 0.1856 | −0.0003 |
| −0.20 | 0.3221 | 0.1560 | −0.0003 |
| −0.18 | 0.2777 | 0.1279 | −0.0002 |
| −0.16 | 0.2330 | 0.1016 | −0.0002 |
| −0.14 | 0.1878 | 0.0778 | −0.0002 |
| −0.12 | 0.1429 | 0.0571 | −0.0002 |
| −0.10 | 0.1005 | 0.0397 | −0.0002 |
| −0.08 | 0.0637 | 0.0255 | −0.0002 |
| −0.06 | 0.0348 | 0.0143 | −0.0003 |
| −0.04 | 0.0148 | 0.0062 | −0.0003 |
| −0.02 | 0.0033 | 0.0013 | −0.0003 |
| 0.00 | −0.0004 | −0.0004 | −0.0004 |
| 0.02 | 0.0033 | 0.0013 | −0.0003 |
| 0.04 | 0.0148 | 0.0062 | −0.0003 |
| 0.06 | 0.0348 | 0.0143 | −0.0003 |
| 0.08 | 0.0637 | 0.0255 | −0.0002 |
| 0.10 | 0.1005 | 0.0397 | −0.0002 |
| 0.12 | 0.1429 | 0.0571 | −0.0002 |
| 0.14 | 0.1878 | 0.0778 | −0.0002 |
| 0.16 | 0.2330 | 0.1016 | −0.0002 |
| 0.18 | 0.2777 | 0.1279 | −0.0002 |
| 0.20 | 0.3221 | 0.1560 | −0.0003 |
| 0.22 | 0.3666 | 0.1856 | −0.0003 |
| 0.24 | 0.4104 | 0.2170 | −0.0004 |

Its rises and masses are found in the same way.

| Along | Rise (meV) | Mass (mₑ) |
| --- | --- | --- |
| [−1 0 0] | 15.20 | 0.40 |
| [0 1 0] | 6.60 | 0.92 |
| [0 0 1] | 0.10 | flat |

### Effective masses

The mass that counts for conduction averages over every valley and band that the carriers occupy. With one time τ between collisions, σ = ne²τ/m, so the calculated σ/τ and n give the tensor 1/m without any knowledge of τ.

For holes at 300 K, BoltzTraP2 returned these densities and conductivities, with σ/τ in 10¹⁶ S/(m s):

| Fermi level into the band (eV) | Holes per cm³ | xx | xy | xz | yy | yz | zz |
| --- | --- | --- | --- | --- | --- | --- | --- |
| −0.210 | 1.33×10¹⁶ | 0.0287 | 0.0000 | 0.0000 | 0.0445 | 0.0000 | 0.0000 |
| −0.190 | 2.87×10¹⁶ | 0.0622 | 0.0000 | 0.0000 | 0.0964 | 0.0000 | 0.0000 |
| −0.170 | 6.23×10¹⁶ | 0.1347 | 0.0000 | 0.0000 | 0.2089 | 0.0000 | 0.0000 |
| −0.150 | 1.35×10¹⁷ | 0.2917 | 0.0000 | 0.0000 | 0.4525 | 0.0000 | 0.0000 |
| −0.130 | 2.92×10¹⁷ | 0.6312 | −0.0001 | 0.0001 | 0.9792 | 0.0001 | 0.0000 |
| −0.110 | 6.30×10¹⁷ | 1.3630 | −0.0001 | 0.0002 | 2.1145 | 0.0002 | 0.0000 |
| −0.090 | 1.35×10¹⁸ | 2.9303 | −0.0003 | 0.0004 | 4.5461 | 0.0005 | 0.0000 |
| −0.070 | 2.89×10¹⁸ | 6.2427 | −0.0007 | 0.0009 | 9.6849 | 0.0010 | 0.0000 |
| −0.050 | 6.04×10¹⁸ | 13.0536 | −0.0014 | 0.0019 | 20.2516 | 0.0021 | 0.0001 |
| −0.030 | 1.22×10¹⁹ | 26.3444 | −0.0027 | 0.0038 | 40.8717 | 0.0043 | 0.0001 |
| −0.010 | 2.32×10¹⁹ | 50.0646 | −0.0051 | 0.0072 | 77.6745 | 0.0081 | 0.0002 |
| +0.010 | 4.06×10¹⁹ | 87.3251 | −0.0084 | 0.0125 | 135.4970 | 0.0141 | 0.0003 |
| +0.030 | 6.44×10¹⁹ | 137.9620 | −0.0120 | 0.0198 | 214.1300 | 0.0222 | 0.0003 |
| +0.050 | 9.33×10¹⁹ | 198.5060 | −0.0149 | 0.0285 | 308.2720 | 0.0319 | 0.0004 |

Between those rows, the 1.0×10¹⁷ holes per cm³ of a net doping of 10¹⁷ have this σ/τ, in the same unit:

```
    0.2163     0.0000     0.0000
    0.0000     0.3356     0.0000
    0.0000     0.0000     0.0000
```

Dividing by ne²/mₑ = 0.2818, also in that unit, gives 1/m in 1/mₑ:

```
    0.768     0.000     0.000
    0.000     1.191     0.000
    0.000     0.000     0.000
```

Its principal masses are 0.84 along [0 1 0], 1.3 along [1 0 0] and over 30 along [0 0 1]. The conductivity mass of grains side by side is their harmonic mean, 1.53 mₑ. The Fermi level lies 0.158 eV from the edge, inside the gap, where one parabolic band of free electrons would hold 5.62×10¹⁶ per cm³. The density-of-states mass is therefore (1.00×10¹⁷/5.62×10¹⁶)^(2/3) = 1.47 mₑ.

With four different tenths of the k-points left out of the fit, though never the two at the edges, the conductivity mass is 1.531, 1.532, 1.531 and 1.531. Its largest change, 6.7×10⁻⁴ mₑ, is taken as the error from the sampling.

For electrons at 300 K, BoltzTraP2 returned these densities and conductivities, with σ/τ in 10¹⁶ S/(m s):

| Fermi level into the band (eV) | Electrons per cm³ | xx | xy | xz | yy | yz | zz |
| --- | --- | --- | --- | --- | --- | --- | --- |
| −0.210 | 1.14×10¹⁶ | 0.0684 | 0.0000 | 0.0000 | 0.0462 | 0.0000 | 0.0000 |
| −0.190 | 2.47×10¹⁶ | 0.1482 | 0.0000 | 0.0000 | 0.1002 | 0.0000 | 0.0000 |
| −0.170 | 5.34×10¹⁶ | 0.3211 | 0.0001 | 0.0000 | 0.2172 | 0.0000 | 0.0000 |
| −0.150 | 1.16×10¹⁷ | 0.6956 | 0.0002 | 0.0001 | 0.4706 | 0.0000 | 0.0000 |
| −0.130 | 2.51×10¹⁷ | 1.5054 | 0.0005 | 0.0002 | 1.0188 | 0.0001 | 0.0000 |
| −0.110 | 5.41×10¹⁷ | 3.2523 | 0.0011 | 0.0005 | 2.2027 | 0.0002 | 0.0000 |
| −0.090 | 1.17×10¹⁸ | 6.9989 | 0.0023 | 0.0010 | 4.7485 | 0.0005 | 0.0001 |
| −0.070 | 2.49×10¹⁸ | 14.9400 | 0.0049 | 0.0021 | 10.1734 | 0.0011 | 0.0001 |
| −0.050 | 5.25×10¹⁸ | 31.3703 | 0.0103 | 0.0045 | 21.5233 | 0.0022 | 0.0002 |
| −0.030 | 1.08×10¹⁹ | 63.8401 | 0.0210 | 0.0092 | 44.4514 | 0.0046 | 0.0004 |
| −0.010 | 2.10×10¹⁹ | 123.2130 | 0.0411 | 0.0177 | 88.0687 | 0.0091 | 0.0008 |
| +0.010 | 3.83×10¹⁹ | 220.5050 | 0.0763 | 0.0317 | 164.0560 | 0.0169 | 0.0014 |
| +0.030 | 6.44×10¹⁹ | 361.4640 | 0.1356 | 0.0520 | 282.8850 | 0.0291 | 0.0022 |
| +0.050 | 9.98×10¹⁹ | 544.3660 | 0.2323 | 0.0783 | 448.9320 | 0.0462 | 0.0033 |

Between those rows, the 1.0×10¹⁷ electrons per cm³ of a net doping of 10¹⁷ have this σ/τ, in the same unit:

```
    0.6010     0.0002     0.0001
    0.0002     0.4066     0.0000
    0.0001     0.0000     0.0000
```

Dividing by ne²/mₑ = 0.2818, also in that unit, gives 1/m in 1/mₑ:

```
    2.133     0.001     0.000
    0.001     1.443     0.000
    0.000     0.000     0.000
```

Its principal masses are 0.47 along [1 0 0], 0.69 along [0 1 0] and over 30 along [0 0 1]. The conductivity mass of grains side by side is their harmonic mean, 0.839 mₑ. The Fermi level lies 0.154 eV from the edge, inside the gap, where one parabolic band of free electrons would hold 6.54×10¹⁶ per cm³. The density-of-states mass is therefore (1.00×10¹⁷/6.54×10¹⁶)^(2/3) = 1.33 mₑ.

With four different tenths of the k-points left out of the fit, though never the two at the edges, the conductivity mass is 0.8374, 0.8386, 0.8383 and 0.8387. Its largest change, 0.0016 mₑ, is taken as the error from the sampling. BoltzTraP2's four fits and sums, for both carriers, took 15 s on 4 CPUs (AMD EPYC).

Hotter carriers reach further from the edge, where a band is no longer a parabola and other valleys begin:

| Carriers | T (K) | Lightest | Middle | Heaviest | Conductivity mass | Density-of-states mass |
| --- | --- | --- | --- | --- | --- | --- |
| holes | 300 | 0.840 | 1.30 | over 30 | 1.53 | 1.47 |
| holes | 600 | 0.870 | 1.34 | over 30 | 1.58 | 1.18 |
| holes | 900 | 0.923 | 1.40 | over 30 | 1.67 | 1.05 |
| electrons | 300 | 0.469 | 0.693 | over 30 | 0.839 | 1.33 |
| electrons | 600 | 0.531 | 0.637 | over 30 | 0.868 | 1.27 |
| electrons | 900 | 0.572 | 0.639 | over 30 | 0.906 | 1.24 |

### The undoped crystal

A band holds carriers as N = 2(m kT/2πħ²)^(3/2) levels at its edge would, with m the density-of-states mass above. Heat then excites nᵢ = √(N_c N_v) exp(−E_g/2kT) of each kind. The gap is 2.440 + 1.417 = 3.857 eV, with the correction from the dielectric-dependent hybrid of r²SCAN, and is kept at its value for atoms at rest. Hybrids differ in how much exact exchange they mix in, and so in the gap. In the calculation of this polymorph's optics, HSE06 widens it by 3.035 − 2.391 = 0.644 eV. That would multiply nᵢ at 300 K by exp((1.417 − 0.644) eV/2kT), which is about 3.1×10⁶, and shows how uncertain nᵢ is.

| T (K) | N_c (per cm³) | N_v (per cm³) | E_g/2kT | nᵢ (per cm³) | Fermi level above the valence top (eV) |
| --- | --- | --- | --- | --- | --- |
| 300 | 3.84×10¹⁹ | 4.47×10¹⁹ | 74.59 | 1.67×10⁻¹³ | 1.930 |
| 600 | 1.02×10²⁰ | 9.08×10¹⁹ | 37.30 | 6110 | 1.925 |
| 900 | 1.80×10²⁰ | 1.40×10²⁰ | 24.86 | 2.53×10⁹ | 1.919 |

### The Hall effect

With one kind of carrier alone, a Hall measurement gives n/r in place of the carriers' density n. With one time between collisions, the factor r is 1 for a single parabolic band, and departs from it where bands are warped or where light and heavy carriers conduct together. The sums were taken on a mesh of 135×75×21. For each carrier, S is the sum of v²(−∂f/∂E) along an axis, in 1/mₑ, and A is that of the slopes times the band's curvature in the plane of two axes, in 1/mₑ². For a field along axis 3, r₃ = A₁₂/(S₁S₂), and likewise for the others. None is given where the carriers would have to move along an axis with a mass over 3, since they would hop. A time that changes with energy would raise r. The fit and these sums took 4 s on 16 CPUs (AMD EPYC).

For holes, axes 1, 2 and 3 lie along [0 1 0], [1 0 0] and [0 0 −1].

| T (K) | Per cm³ | S₁ | S₂ | S₃ | A₂₃ | A₁₃ | A₁₂ | r₃ |
| --- | --- | --- | --- | --- | --- | --- | --- | --- |
| 300 | 10¹⁷ | 1.191 | 0.7689 | 3.473×10⁻⁶ | 3.124×10⁻⁶ | 3.429×10⁻⁶ | 0.9151 | 1.00 |
| 300 | 10¹⁹ | 1.189 | 0.7676 | 3.075×10⁻⁶ | 2.696×10⁻⁶ | 2.963×10⁻⁶ | 0.9125 | 1.00 |
| 300 | 10²⁰ | 1.171 | 0.7535 | 1.519×10⁻⁶ | 9.976×10⁻⁷ | 4.475×10⁻⁷ | 0.8807 | 1.00 |
| 600 | 10¹⁷ | 1.150 | 0.7439 | 2.356×10⁻⁶ | 1.629×10⁻⁶ | 9.695×10⁻⁷ | 0.8546 | 1.00 |
| 600 | 10¹⁹ | 1.147 | 0.7426 | 2.301×10⁻⁶ | 1.553×10⁻⁶ | 8.418×10⁻⁷ | 0.8513 | 1.00 |
| 600 | 10²⁰ | 1.123 | 0.7286 | 2.179×10⁻⁶ | 1.218×10⁻⁶ | 9.203×10⁻¹⁰ | 0.8165 | 1.00 |
| 900 | 10¹⁷ | 1.084 | 0.7138 | 5.049×10⁻⁶ | 3.262×10⁻⁶ | 9.663×10⁻⁷ | 0.7786 | 1.01 |
| 900 | 10¹⁹ | 1.081 | 0.7123 | 5.140×10⁻⁶ | 3.309×10⁻⁶ | 9.406×10⁻⁷ | 0.7749 | 1.01 |
| 900 | 10²⁰ | 1.049 | 0.6977 | 6.293×10⁻⁶ | 3.998×10⁻⁶ | 8.872×10⁻⁷ | 0.7380 | 1.01 |

For electrons, axes 1, 2 and 3 lie along [−1 0 0], [0 1 0] and [0 0 1].

| T (K) | Per cm³ | S₁ | S₂ | S₃ | A₂₃ | A₁₃ | A₁₂ | r₃ |
| --- | --- | --- | --- | --- | --- | --- | --- | --- |
| 300 | 10¹⁷ | 2.134 | 1.442 | 1.582×10⁻⁵ | 1.236×10⁻⁵ | 3.379×10⁻⁵ | 2.650 | 0.86 |
| 300 | 10¹⁹ | 2.110 | 1.464 | 1.461×10⁻⁵ | 1.092×10⁻⁵ | 2.995×10⁻⁵ | 2.647 | 0.86 |
| 300 | 10²⁰ | 1.935 | 1.596 | 1.171×10⁻⁵ | 6.851×10⁻⁶ | 1.374×10⁻⁵ | 2.611 | 0.85 |
| 600 | 10¹⁷ | 1.885 | 1.570 | 1.528×10⁻⁵ | 5.758×10⁻⁶ | 1.498×10⁻⁵ | 2.543 | 0.86 |
| 600 | 10¹⁹ | 1.876 | 1.574 | 1.527×10⁻⁵ | 5.526×10⁻⁶ | 1.432×10⁻⁵ | 2.539 | 0.86 |
| 600 | 10²⁰ | 1.807 | 1.601 | 1.590×10⁻⁵ | 3.971×10⁻⁶ | 1.029×10⁻⁵ | 2.502 | 0.86 |
| 900 | 10¹⁷ | 1.748 | 1.565 | 1.955×10⁻⁵ | −7.097×10⁻⁷ | 1.160×10⁻⁵ | 2.408 | 0.88 |
| 900 | 10¹⁹ | 1.743 | 1.565 | 1.966×10⁻⁵ | −8.951×10⁻⁷ | 1.142×10⁻⁵ | 2.404 | 0.88 |
| 900 | 10²⁰ | 1.703 | 1.566 | 2.082×10⁻⁵ | −2.563×10⁻⁶ | 1.027×10⁻⁵ | 2.367 | 0.89 |

### Limits

A mass's error bar is its largest change when a tenth of the k-points is left out of the fit. That covers the sampling alone, and not the functional or the model. Along [0 0 1] the holes' mass is over 3, so their motion that way would be by hopping, and band transport's values along it aren't to be believed. Along [0 0 1] the electrons' mass is over 3, so their motion that way would be by hopping, and band transport's values along it aren't to be believed. No Boltzmann mobility is given. It would need the static permittivity and the elastic constants of this cell from DFT. Whether the crystal can be doped is a question for its defects.
